# Simulated properties of GdTc4Pt12, polymorph F2

GdTc4Pt12 is treated as an alloy, with no charges. A structure search gave the polymorphs and their orderings their names. “The learned potential” is the interatomic potential of that search. Our DFT code, like VASP, is a plane-wave DFT code. These logs supplement a report on the compound, whose other calculations supply the inputs that aren't derived here.

F2-1, one ordering of polymorph F2, as partly relaxed in r²SCAN+rVV10 with no U, in fractional coordinates:
Pm; a 10.145, b 3.895, c 14.045, α 90.0, β 109.4, γ 90.0
Gd 1a 0.029 0.000 0.149
Gd 1a 0.971 0.000 0.850
Tc 1b 0.574 0.500 0.933
Tc 1a 0.397 0.000 0.906
Tc 1a 0.106 0.000 0.451
Tc 1b 0.485 0.500 0.357
Tc 1a 0.663 0.000 0.386
Tc 1b 0.286 0.500 0.474
Tc 1a 0.549 0.000 0.798
Tc 1b 0.121 0.500 0.577
Pt 1a 0.452 0.000 0.216
Pt 1a 0.268 0.000 0.332
Pt 1b 0.648 0.500 0.244
Pt 1b 0.001 0.500 0.000
Pt 1b 0.187 0.500 0.882
Pt 1b 0.807 0.500 0.116
Pt 1a 0.849 0.000 0.271
Pt 1a 0.219 0.000 0.033
Pt 1b 0.252 0.500 0.182
Pt 1a 0.778 0.000 0.967
Pt 1b 0.060 0.500 0.305
Pt 1b 0.412 0.500 0.051
Pt 1a 0.604 0.000 0.083
Pt 1b 0.942 0.500 0.695
Pt 1b 0.745 0.500 0.821
Pt 1a 0.152 0.000 0.731
Pt 1a 0.328 0.000 0.614
Pt 1b 0.354 0.500 0.764
Pt 1b 0.887 0.500 0.414
Pt 1b 0.528 0.500 0.645
Pt 1b 0.707 0.500 0.526
Pt 1a 0.731 0.000 0.675
Pt 1a 0.919 0.000 0.551
Pt 1a 0.498 0.000 0.495
Gd has 14 neighbours at 2.80–3.90 Å; Tc has 11 or 12 neighbours at 2.49–2.99 Å (uncounted ones from 2.91); Pt has 3 to 12 neighbours at 2.62–2.99 Å (uncounted ones from 2.79).

F2-31, an ordering of polymorph F2, as partly relaxed in r²SCAN+rVV10 with no U, in fractional coordinates:
Pm; a 10.122, b 3.898, c 14.090, α 90.0, β 109.5, γ 90.0
Gd 1b 0.031 0.500 0.149
Gd 1b 0.970 0.500 0.851
Tc 1a 0.574 0.000 0.931
Tc 1b 0.399 0.500 0.908
Tc 1b 0.107 0.500 0.448
Tc 1b 0.684 0.500 0.392
Tc 1a 0.864 0.000 0.412
Tc 1a 0.713 0.000 0.523
Tc 1a 0.282 0.000 0.471
Tc 1b 0.550 0.500 0.799
Pt 1b 0.455 0.500 0.217
Pt 1b 0.263 0.500 0.331
Pt 1a 0.651 0.000 0.241
Pt 1a 0.002 0.000 0.001
Pt 1a 0.186 0.000 0.882
Pt 1a 0.810 0.000 0.114
Pt 1b 0.849 0.500 0.274
Pt 1b 0.220 0.500 0.031
Pt 1a 0.251 0.000 0.178
Pt 1b 0.779 0.500 0.966
Pt 1a 0.054 0.000 0.309
Pt 1a 0.415 0.000 0.053
Pt 1b 0.607 0.500 0.084
Pt 1a 0.934 0.000 0.696
Pt 1a 0.746 0.000 0.821
Pt 1b 0.152 0.500 0.733
Pt 1a 0.475 0.000 0.361
Pt 1b 0.331 0.500 0.614
Pt 1a 0.355 0.000 0.766
Pt 1a 0.528 0.000 0.642
Pt 1b 0.727 0.500 0.674
Pt 1b 0.913 0.500 0.550
Pt 1a 0.117 0.000 0.582
Pt 1b 0.508 0.500 0.498
Gd has 14 neighbours at 2.80–3.90 Å; Tc has 9 to 12 neighbours at 2.50–3.05 Å (uncounted ones from 2.89); Pt has 4 to 12 neighbours at 2.61–2.96 Å (uncounted ones from 2.80).

A calculation below may use another cell or other axes, or relax the structure again.

## Magnetism of GdTc4Pt12, polymorph F2

These runs look for the magnetic ground state. They fix a Hubbard U, try several fillings of the open shells, and go on to compare spin orders where there are any to compare.

Starting structure, polymorph F2 (state F2-1), from a relaxation in r²SCAN+rVV10 that didn't meet its tolerances
atoms  volume (Å³ an atom)
34     15.396

Our DFT code, linear response in r²SCAN+U, polymorph F2, in a first state, with U in = Gd 4.0 eV, cell repeated 2×1×1
Crystal: 68 atoms, lattice volume = 1046.959 Å³
Gd (atom 8 and its equivalents): n₀ = 7.0431, χ₀ = -0.0139 eV⁻¹, χ = -0.0132 eV⁻¹, U = 3.940 eV
Gd (atom 9 and its equivalents): n₀ = 7.0446, χ₀ = -0.0142 eV⁻¹, χ = -0.0135 eV⁻¹, U = 3.959 eV

Our DFT code, linear response in r²SCAN+U, polymorph F2, in the lowest state of the search below, with U in = Gd 4.0 eV, cell repeated 2×1×1
Crystal: 68 atoms, lattice volume = 1046.959 Å³
Gd (atom 8 and its equivalents): n₀ = 7.0431, χ₀ = -0.0139 eV⁻¹, χ = -0.0132 eV⁻¹, U = 3.934 eV
Gd (atom 9 and its equivalents): n₀ = 7.0446, χ₀ = -0.0142 eV⁻¹, χ = -0.0135 eV⁻¹, U = 3.955 eV

U by element, polymorph F2. The U used comes from the state before the last search, as the mean over that element's sites, and the last column is how far it moves when recalculated in that search's lowest state
element  U used (eV)  from                           change (eV)
Gd       4.0          not calculated: a trial value  no usable value

Occupation-matrix control in r²SCAN+U, polymorph F2, Gd with 7 electrons: 3 of 3 starts converged, and the lowest 3 end within 1 meV an ion of each other
above lowest (eV an ion)  gap (eV)  moments (μB)
0.0000                    0.00      Gd +7.02,+7.03

Our DFT code, U-ramping in r²SCAN+U, polymorph F2 (some columns)
ramp step   1: up U = 0.0000 eV  F+E_penalty+E_count = -362863.21855560 eV  (n_scf = 38, accepted)
ramp step   2: up U = 0.2500 eV  F+E_penalty+E_count = -362863.19527076 eV  (n_scf = 12, accepted)
ramp step   3: up U = 0.5000 eV  F+E_penalty+E_count = -362863.17289103 eV  (n_scf = 12, accepted)
ramp step   4: up U = 1.0000 eV  F+E_penalty+E_count = -362863.13065038 eV  (n_scf = 13, accepted)
ramp step   5: up U = 1.5000 eV  F+E_penalty+E_count = -362863.09147295 eV  (n_scf = 12, accepted)
ramp step   6: up U = 2.2500 eV  F+E_penalty+E_count = -362863.03777336 eV  (n_scf = 13, accepted)
ramp step   7: up U = 3.0000 eV  F+E_penalty+E_count = -362862.98936670 eV  (n_scf = 13, accepted)
ramp step   8: up U = 3.7500 eV  F+E_penalty+E_count = -362862.94551140 eV  (n_scf = 12, accepted)
ramp step   9: up U = 4.0000 eV  F+E_penalty+E_count = -362862.93179507 eV  (n_scf = 10, accepted)

The routes to the ground state at that U, polymorph F2. Each is named for its start, which the run is free to leave. The fillings tried have the nominal charge's count of electrons, or one within an electron of it. Where none of them beat the state that the search began with, an element's lowest filling is that state's
route                          E (eV)         gap (eV)  moments (μB)
lowest of all                  -362862.87675  0.0       Gd +7.02,+7.03
each element's lowest filling  -362862.87674  0.0       Gd +7.02,+7.03
Our code's search              -362862.87675  0.0       Gd +7.02,+7.03
U-ramping                      -362862.87675  0.0       Gd +7.02,+7.03

The state that goes on, after relaxation of the cell and atoms in r²SCAN+U+D4, polymorph F2
state      atoms  volume (Å³ an atom)  space group  E (eV)         gap (eV)  moments (μB)
filling 1  34     15.437               Pm           -362871.07175  0.0       Gd +7.03,+7.02

The primitive cell to which the supercells and wavevectors below refer, and its spins, polymorph F2
a =   0.0001  -3.8965  -0.0002  (Å; length 3.897)
b = -10.1567   0.0001  -0.0030  (Å; length 10.157)
c =   4.6782  -0.0006 -13.2606  (Å; length 14.062)
element  fractional position   moment (μB)
Gd       0.9993 0.0294 0.1491  +7.03
Gd       0.9992 0.9705 0.8506  +7.03

Collinear spin orders in r²SCAN+U, polymorph F2: the lowest 14 of 18, each against parallel spins in its own supercell (rows of the matrix on the primitive cell)
supercell    spins  above parallel (meV a primitive cell)  gap (eV)
200/010/001  uudd   -2.181                                 0.00
101/011/002  uudd   -1.881                                 0.00
110/020/001  uddu   -1.720                                 0.00
101/010/002  uddu   -1.685                                 0.00
101/010/002  uduu   -0.266                                 0.00
101/010/002  uudd   -0.232                                 0.00
200/010/001  uddu   -0.212                                 0.00
100/020/001  uddu   -0.191                                 0.00
100/011/002  uudd   -0.169                                 0.00
110/020/001  uudd   -0.011                                 0.00
100/010/002  uddu   -0.008                                 0.00
101/011/002  uddu   0.023                                  0.00
100/011/002  uuud   0.269                                  0.00
100/010/002  uuud   0.324                                  0.00

The order that is called the lowest from here on, polymorph F2
uudd in 200/010/001

Heisenberg fit, E = −Σ J s·s′ over pairs of unit spins within 10.75 Å, polymorph F2: 18 orders, rms energy 0.926 meV, rms miss of an order that is left out 0.178 meV
pair   distance (Å)  pairs a cell  J (meV)         error (meV)
Gd–Gd  3.90–3.90     2             -0.304          0.016
Gd–Gd  4.04–4.04     1             -0.316          0.037
Gd–Gd  5.61–5.61     2             0.280           0.016
Gd–Gd  7.79–7.79     2             not determined
Gd–Gd  8.78–8.78     2             not determined
Gd–Gd  10.08–10.08   1             not determined
Gd–Gd  10.16–10.16   3             not determined

Classical Monte Carlo on the fitted couplings, without anisotropy, polymorph F2. Those that aren't determined keep the damped fit's own values. The order parameter m is the root of the spins' share in their strongest wavevector, and the other columns are the largest cell's. χ is from the net moment's mean square with nothing subtracted, so in a cell with a net moment it grows with the cell
T (K)  m, 384 spins  m, 1728 spins  m, 4160 spins  C (k_B a spin)  χ (μB/T a spin)  net moment / saturation  wavevector
0.115  0.779         0.867          0.879          0.96            1.18             0.002                    0.5 0.5 0
0.153  0.838         0.761          0.841          0.94            1.05             0.002                    0.5 0.5 0
0.203  0.615         0.646          0.792          1.12            1                0.002                    0.5 0.5 0
0.269  0.509         0.568          0.673          0.95            1.07             0.002                    0.5 0.5 0
0.358  0.463         0.394          0.454          1.07            1.06             0.003                    0.5 0.4 0
0.475  0.460         0.342          0.363          1.00            1.15             0.003                    0.5 0.4 0
0.63   0.459         0.316          0.273          0.69            1.04             0.003                    0.5 0.5 0.25
0.836  0.465         0.277          0.240          1.05            1.05             0.004                    0.5 0.4 0
1.11   0.433         0.270          0.206          0.80            1.16             0.005                    0.5 0.3 0.125
1.47   0.411         0.248          0.191          1.13            1.11             0.005                    0.5 0.4 0.125
1.95   0.375         0.225          0.157          1.07            1.11             0.006                    0.5 0.1 0
2.42   0.351         0.200          0.137          1.49            1.2              0.007                    0.5 0.2 0.125
3.21   0.295         0.163          0.111          1.04            1.06             0.008                    0.5 0.3 0.125
4.25   0.243         0.131          0.090          0.94            1.2              0.010                    0.5 0.1 0.375
5.26   0.213         0.112          0.078          0.72            1.2              0.011                    0.5 0.4 0.25

Peaks in that Monte Carlo, polymorph F2
spins  peak of m's variance (K)  maximum of smoothed C (K)  its height (k_B a spin)
384    0.18                      2.78                       1.28
1728   0.28                      2.59                       1.21
4160   0.29                      2.42                       1.35
peak of m's variance for 8 sets of couplings drawn from the fit's errors, each cooled through half as many temperatures, 384 spins (K): 0.55, 0.25, 0.13, 0.82, 0.8, 0.17, 0.65, 0.83
their standard deviation (K): 0.3
m at the lowest temperature (0.115 K), from the smallest cell to the largest: 0.779, 0.867, 0.879
the largest cell's strongest wavevector at the 14 temperatures below the peak: 0.5 0.5 0 at 14
its highest m there: 0.879

The lowest order after its own relaxation in r²SCAN+U+D4, polymorph F2. A supercell has its own k-mesh, so this energy doesn't compare with the primitive cell's
state         atoms  volume (Å³ an atom)  space group  E (eV)         gap (eV)  moments (μB)
lowest order  68     15.437               Pm           -725742.14786  0.0       Gd +7.03,+7.03,-7.03,-7.03



Our DFT code, the lowest of the runs with spin–orbit coupling, polymorph F2. Fully relativistic potentials give this energy a zero of its own
Magnetization: |M| = 0.0000 μB,  M = (+0.0000, -0.0000, -0.0000) μB
E sigma→0 (E₀):  -724346.183218 eV
--- Hubbard shell moments (per corrected site; Tr N in electrons; μ in μ_B) ---
  shell 0 (Gd): Tr N=7.0418  μ_S=(-0.0000, +6.9225, +0.0000)  μ_L=(+0.0000, +0.0184, +0.0000)  μ=(-0.0000, +6.9410, +0.0000)
  shell 1 (Gd): Tr N=7.0434  μ_S=(-0.0000, +6.9208, +0.0000)  μ_L=(-0.0000, +0.0189, +0.0000)  μ=(-0.0000, +6.9397, +0.0000)
  shell 2 (Gd): Tr N=7.0418  μ_S=(+0.0000, -6.9225, -0.0000)  μ_L=(-0.0000, -0.0184, -0.0000)  μ=(+0.0000, -6.9410, -0.0000)
  shell 3 (Gd): Tr N=7.0434  μ_S=(+0.0000, -6.9208, -0.0000)  μ_L=(+0.0000, -0.0189, -0.0000)  μ=(+0.0000, -6.9397, -0.0000)

On the structure relaxed in r2SCAN+D4 with a U on the f shells, polymorph F2 (68 atoms, Pm, 15.437 Å³ an atom). The gaps are between the points of a coarse k-mesh, and so are upper limits
method and order                                    E (eV)         gap (eV)  net moment (μB)  moments (μB)
r2SCAN+D4 with a U on the f shells, lowest order    -725742.07788  0.0       -0.0             Gd +7.03,+7.03,-7.03,-7.03
r2SCAN+D4 with a U on the f shells, parallel spins  -725742.07385  0.0       28.26            Gd +7.03,+7.03,+7.03,+7.03
HSE06+D4, lowest order                              -724999.17803  0.0       -5.47            Tc |m| 0.04 to 1.23 Gd +7.00,-1.02,-7.00,-3.02 Pt |m| 0.00 to 0.12
runs in which some moments turned over or changed size, to under a third, and which so ended in another state than they started in: the third row
runs in which an ion fell to a lower spin than it had in that relaxation, so that their energies don't compare spin orders: the third row

The lowest order's own cell after that relaxation, and its moments over 0.3 μB, polymorph F2
a =   0.0001  -7.7930  -0.0003  (Å; length 7.793)
b = -10.1567   0.0001  -0.0030  (Å; length 10.157)
c =   4.6782  -0.0006 -13.2606  (Å; length 14.062)
element  fractional position   moment (μB)
Gd       0.9997 0.0294 0.1491  +7.03
Gd       0.4996 0.9705 0.8506  +7.03
Gd       0.4997 0.0294 0.1491  -7.03
Gd       0.9996 0.9705 0.8506  -7.03

Our DFT code, HSE06+D4, polymorph F2: the lowest order once more, with slower mixing, since none of the final hybrid runs ended in it. It is on the structure that r²SCAN+U+D4 relaxed, at 500 eV and on a 3×2×2 k-mesh
Crystal: 68 atoms, lattice volume = 1049.713 Å³
Magnetization: -1.4477 μB (587.2761 up, 588.7239 down)
Absolute magnetization: 39.7854 μB (∫|ρ↑−ρ↓|, with the PAW one-centre terms)
E sigma→0 (E₀):  -725010.742614 eV
gap on that mesh (eV): 0.000
element  moment in r²SCAN+U (μB)  in HSE06 (μB)
Tc       -0.01                    -0.36
Tc       -0.00                    +1.10
Tc       -0.00                    -1.23
Tc       +0.03                    +0.45
Gd       +7.03                    +7.00
Gd       +7.03                    +7.00
Tc       +0.01                    -0.32
Tc       +0.00                    +1.10
Tc       +0.00                    -1.23
Tc       -0.03                    +0.38
Gd       -7.03                    -7.00
Gd       -7.03                    -7.00
this energy is below that of the earlier row "HSE06+D4, lowest order", so either that run had converged to an excited state, or this structure suits HSE06+D4 better than that row's does

### Limits

An order is the lowest only among the collinear ones that were tried, and on the one state of the open shells that they started from. Any temperature is for classical spins with fitted couplings. For an open f shell that isn't half filled, those leave out the shell's large anisotropy, and the temperature is no prediction.

## Charges and bonding of GdTc4Pt12 in polymorph F2

Values are weighted means over 2 orderings of this polymorph, ordering F2-1 (Pm) (51%) and ordering F2-31 (Pm) (48%), which together stand for 99% of its weight at 300 K. Each one's share includes the orderings that it stands for, which have no DFT of their own.

Bader's analysis divides space at the surfaces across which the electron density has no gradient, so that each nucleus has a basin. The basins were found in the density of all electrons, rebuilt from the projector-augmented waves, with the weights of Yu and Trinkle in critic2. The smooth valence density was then added up in them, since a grid can't resolve the cusps at the nuclei.

### Ordering F2-1 (Pm)

The cell has 34 atoms, and these vectors in Å, which fix the axes x, y and z and all fractional coordinates: a₁ = (0.0000, -3.8954, 0.0000); a₂ = (-10.1450, 0.0000, -0.0031); a₃ = (4.6727, 0.0000, -13.2449). The density is that of r²SCAN+rVV10 in VASP at 600 eV, on a 9×4×3 mesh of k-points, and is tabulated on a grid of 60×150×216 points. A Hubbard U − J of 2.6 eV on the f shell of Gd is added, as calculated in VASP for this composition, chosen within the range tried to match HSE06's moment, and the structure is kept as it was relaxed, without a U and with the relaxation's own spins. That relaxation ended with no gap. The spins are in the lowest collinear order that was found for a cell of 34 atoms, with all parallel.

```
       N       E                     dE             d eps       ncg     rms          rms(c)
DAV:   1     0.154119718588E+05    0.15412E+05   -0.35364E+05 49680   0.260E+03
DAV:   2     0.835203515549E+03   -0.14577E+05   -0.14185E+05 51312   0.106E+03
DAV:   3    -0.161197450844E+04   -0.24472E+04   -0.23061E+04 63148   0.433E+02
DAV:   4    -0.189449753794E+04   -0.28252E+03   -0.25194E+03 70788   0.157E+02
DAV:   5    -0.192959689464E+04   -0.35099E+02   -0.31946E+02 81480   0.484E+01
DAV:   6    -0.193317756778E+04   -0.35807E+01   -0.33754E+01 89888   0.140E+01    0.433E+02
DAV:   7    -0.152125157903E+04    0.41193E+03   -0.14395E+02 69416   0.430E+01    0.293E+02
DAV:   8    -0.152708884970E+04   -0.58373E+01   -0.80066E+01 69536   0.550E+01    0.123E+02
DAV:   9    -0.153217659928E+04   -0.50877E+01   -0.39915E+01 74324   0.272E+01    0.645E+01
DAV:  10    -0.152480541005E+04    0.73712E+01   -0.16190E+01 67872   0.153E+01    0.359E+01
DAV:  11    -0.152510553898E+04   -0.30013E+00   -0.34577E+00 72608   0.770E+00    0.261E+01
DAV:  12    -0.152477499502E+04    0.33054E+00   -0.17826E+00 71920   0.632E+00    0.168E+01
DAV:  13    -0.152462447835E+04    0.15052E+00   -0.62580E-01 74440   0.366E+00    0.130E+01
DAV:  14    -0.152461072293E+04    0.13755E-01   -0.24018E-01 74128   0.249E+00    0.101E+01
DAV:  15    -0.152455775012E+04    0.52973E-01   -0.32148E-01 69416   0.321E+00    0.641E+00
DAV:  16    -0.152455809273E+04   -0.34262E-03   -0.11348E-01 80512   0.166E+00    0.455E+00
DAV:  17    -0.152455753754E+04    0.55520E-03   -0.25894E-02 80184   0.763E-01    0.228E+00
DAV:  18    -0.152455687533E+04    0.66221E-03   -0.99142E-03 78336   0.421E-01    0.677E-01
DAV:  19    -0.152455657460E+04    0.30073E-03   -0.32091E-03 79104   0.242E-01    0.590E-01
DAV:  20    -0.152455638018E+04    0.19442E-03   -0.12475E-03 77072   0.137E-01    0.444E-01
DAV:  21    -0.152455635077E+04    0.29408E-04   -0.55712E-04 65552   0.810E-02    0.233E-01
DAV:  22    -0.152455636757E+04   -0.16801E-04   -0.23198E-04 71752   0.798E-02    0.107E-01
DAV:  23    -0.152455636171E+04    0.58627E-05   -0.78706E-05 54376   0.519E-02
   1 F= -.15245564E+04 E0= -.15245020E+04  d E =-.108747E+00  mag=    14.1141
```

This is critic2's table, with the atoms in order of atomic number. Volumes are in bohr³, each of 0.14818 Å³. The last column has the valence electrons in each basin, and the columns cp, ncp and mult, which label the sites, aren't used. Nor are Pop and Lap, the sums of the whole density and its Laplacian, which the cusps spoil.

```
* Integrated atomic properties
# Integrable properties 1 to 4
# Id   cp   ncp   Name  Z   mult     Volume            Pop             Lap          electrons
  1    1    1      Tc   43  --   8.57919822E+01  4.13939108E+01  1.33216109E+00  1.43918803E+01
  2    2    2      Tc   43  --   8.61663293E+01  4.14106473E+01 -2.49605017E+00  1.43563905E+01
  3    3    3      Tc   43  --   8.63967919E+01  4.15589090E+01 -2.27337288E+00  1.44196743E+01
  4    4    4      Tc   43  --   8.70188125E+01  4.26299840E+01  9.68535440E+00  1.43114297E+01
  5    5    5      Tc   43  --   8.57693190E+01  4.11221152E+01  1.91159279E+00  1.42760122E+01
  6    6    6      Tc   43  --   8.77950622E+01  4.15436558E+01 -9.03594722E+00  1.44018436E+01
  7    7    7      Tc   43  --   8.66827191E+01  4.10016157E+01  1.26309333E+00  1.43565224E+01
  8    8    8      Tc   43  --   8.81410553E+01  4.10896788E+01 -1.18418308E+01  1.43796240E+01
  9    9    9      Gd   64  --   9.04906898E+01  6.14414485E+01  3.56509985E+00  1.63903586E+01
  10   10   10     Gd   64  --   8.98936903E+01  6.09379167E+01 -1.95627856E+00  1.63887206E+01
  11   11   11     Pt   78  --   1.05704079E+02  7.92598688E+01 -5.58573421E+00  1.82276497E+01
  12   12   12     Pt   78  --   1.12904050E+02  7.58972501E+01  1.21755958E+01  1.84810539E+01
  13   13   13     Pt   78  --   1.06557385E+02  7.65537284E+01 -2.51818001E+00  1.82268217E+01
  14   14   14     Pt   78  --   1.20896820E+02  1.07796484E+02  1.24847950E+01  1.85720758E+01
  15   15   15     Pt   78  --   1.13254517E+02  7.82490201E+01 -1.39694979E+01  1.83824507E+01
  16   16   16     Pt   78  --   1.16216145E+02  1.11757705E+02 -1.40889980E+01  1.84038902E+01
  17   17   17     Pt   78  --   1.12251139E+02  7.54420126E+01  4.79010500E+00  1.82915956E+01
  18   18   18     Pt   78  --   1.13169438E+02  1.22864099E+02 -6.84506792E+00  1.83337080E+01
  19   19   19     Pt   78  --   1.14675668E+02  7.64733974E+01 -2.83327281E+01  1.83945683E+01
  20   20   20     Pt   78  --   1.13899956E+02  8.69462633E+01  1.20100497E+01  1.84501163E+01
  21   21   21     Pt   78  --   1.14132514E+02  1.32003362E+02 -8.24959883E-01  1.84569233E+01
  22   22   22     Pt   78  --   1.06497770E+02  8.65352283E+01 -1.13562081E+00  1.82274066E+01
  23   23   23     Pt   78  --   1.06564458E+02  7.78000761E+01 -1.56593178E+01  1.82113313E+01
  24   24   24     Pt   78  --   1.15150036E+02  8.30417624E+01  1.69098041E+01  1.83866746E+01
  25   25   25     Pt   78  --   1.14024952E+02  7.59697135E+01 -3.14847947E+00  1.84648431E+01
  26   26   26     Pt   78  --   1.11888657E+02  8.99613831E+01  5.46593976E+00  1.83578615E+01
  27   27   27     Pt   78  --   1.07164669E+02  7.57661446E+01 -5.68027450E+00  1.84278703E+01
  28   28   28     Pt   78  --   1.06920722E+02  1.14507627E+02  2.36143302E+01  1.84100729E+01
  29   29   29     Pt   78  --   1.05974268E+02  7.81332188E+01  2.23985521E+01  1.82482650E+01
  30   30   30     Pt   78  --   1.07288882E+02  8.18833883E+01 -4.63570674E+00  1.82308419E+01
  31   31   31     Pt   78  --   1.06614405E+02  8.05678543E+01  3.97464941E+00  1.82490680E+01
  32   32   32     Pt   78  --   1.11751680E+02  7.77755184E+01 -1.48434454E+01  1.82700513E+01
  33   33   33     Pt   78  --   1.07847544E+02  1.01776089E+02  1.15163699E+01  1.82903718E+01
  34   34   34     Pt   78  --   1.07120054E+02  8.39952843E+01  1.77399806E+00  1.83320352E+01
------------------------------------------------------------------------------------------------
  Sum                            3.53261626E+03  2.58508636E+03 -1.53147939E-10  5.88000003E+02
```

critic2 took 4.0 s, reading the grids included, with 16 threads (AMD EPYC).

The basins hold 588.000 of the cell's 588 valence electrons, and fill 523.48 of its 523.48 Å³. An atom's charge is the valence count that the calculation gives it, less the electrons N in its basin. Its radius is that of a sphere of the basin's volume.

The moments are sums of VASP's spin density in soft-edged spheres round the atoms, as large as can be without overlapping (radii Gd 1.27 Å). They miss the spin between the spheres, so they can lie below VASP's projected moments.

| Site | Atoms | Fractional position | Valence | N | Charge (e) | Volume (Å³) | Radius (Å) | Moment in a sphere (μB) |
| --- | --- | --- | --- | --- | --- | --- | --- | --- |
| Gd1 | 1 | 0.000 0.029 0.149 | 18 | 16.390 | +1.610 | 13.41 | 1.47 | +7.02 |
| Gd2 | 1 | 0.000 0.971 0.850 | 18 | 16.389 | +1.611 | 13.32 | 1.47 | +7.02 |
| Tc1 | 1 | 0.500 0.574 0.933 | 15 | 14.392 | +0.608 | 12.71 | 1.45 | -0.01 |
| Tc2 | 1 | 0.000 0.397 0.906 | 15 | 14.356 | +0.644 | 12.77 | 1.45 | +0.01 |
| Tc3 | 1 | 0.000 0.106 0.451 | 15 | 14.420 | +0.580 | 12.80 | 1.45 | +0.02 |
| Tc4 | 1 | 0.500 0.485 0.357 | 15 | 14.311 | +0.689 | 12.89 | 1.45 | -0.02 |
| Tc5 | 1 | 0.000 0.663 0.386 | 15 | 14.276 | +0.724 | 12.71 | 1.45 | +0.03 |
| Tc6 | 1 | 0.500 0.286 0.474 | 15 | 14.402 | +0.598 | 13.01 | 1.46 | 0.00 |
| Tc7 | 1 | 0.000 0.549 0.798 | 15 | 14.357 | +0.643 | 12.85 | 1.45 | +0.02 |
| Tc8 | 1 | 0.500 0.121 0.577 | 15 | 14.380 | +0.620 | 13.06 | 1.46 | -0.01 |
| Pt1 | 1 | 0.000 0.452 0.216 | 18 | 18.228 | -0.228 | 15.66 | 1.55 | 0.00 |
| Pt2 | 1 | 0.000 0.268 0.332 | 18 | 18.481 | -0.481 | 16.73 | 1.59 | -0.01 |
| Pt3 | 1 | 0.500 0.648 0.244 | 18 | 18.227 | -0.227 | 15.79 | 1.56 | -0.01 |
| Pt4 | 1 | 0.500 0.001 0.000 | 18 | 18.572 | -0.572 | 17.92 | 1.62 | -0.02 |
| Pt5 | 1 | 0.500 0.187 0.882 | 18 | 18.383 | -0.383 | 16.78 | 1.59 | -0.02 |
| Pt6 | 1 | 0.500 0.807 0.116 | 18 | 18.404 | -0.404 | 17.22 | 1.60 | -0.02 |
| Pt7 | 1 | 0.000 0.849 0.271 | 18 | 18.292 | -0.292 | 16.63 | 1.58 | -0.01 |
| Pt8 | 1 | 0.000 0.219 0.033 | 18 | 18.334 | -0.334 | 16.77 | 1.59 | -0.02 |
| Pt9 | 1 | 0.500 0.252 0.182 | 18 | 18.395 | -0.395 | 16.99 | 1.59 | -0.02 |
| Pt10 | 1 | 0.000 0.778 0.967 | 18 | 18.450 | -0.450 | 16.88 | 1.59 | -0.02 |
| Pt11 | 1 | 0.500 0.060 0.305 | 18 | 18.457 | -0.457 | 16.91 | 1.59 | -0.01 |
| Pt12 | 1 | 0.500 0.412 0.051 | 18 | 18.227 | -0.227 | 15.78 | 1.56 | -0.01 |
| Pt13 | 1 | 0.000 0.604 0.083 | 18 | 18.211 | -0.211 | 15.79 | 1.56 | 0.00 |
| Pt14 | 1 | 0.500 0.942 0.695 | 18 | 18.387 | -0.387 | 17.06 | 1.60 | -0.01 |
| Pt15 | 1 | 0.500 0.745 0.821 | 18 | 18.465 | -0.465 | 16.90 | 1.59 | -0.01 |
| Pt16 | 1 | 0.000 0.152 0.731 | 18 | 18.358 | -0.358 | 16.58 | 1.58 | -0.01 |
| Pt17 | 1 | 0.000 0.328 0.614 | 18 | 18.428 | -0.428 | 15.88 | 1.56 | 0.00 |
| Pt18 | 1 | 0.500 0.354 0.764 | 18 | 18.410 | -0.410 | 15.84 | 1.56 | 0.00 |
| Pt19 | 1 | 0.500 0.887 0.414 | 18 | 18.248 | -0.248 | 15.70 | 1.55 | 0.00 |
| Pt20 | 1 | 0.500 0.528 0.645 | 18 | 18.231 | -0.231 | 15.90 | 1.56 | 0.00 |
| Pt21 | 1 | 0.500 0.707 0.526 | 18 | 18.249 | -0.249 | 15.80 | 1.56 | 0.00 |
| Pt22 | 1 | 0.000 0.731 0.675 | 18 | 18.270 | -0.270 | 16.56 | 1.58 | -0.01 |
| Pt23 | 1 | 0.000 0.919 0.551 | 18 | 18.290 | -0.290 | 15.98 | 1.56 | 0.00 |
| Pt24 | 1 | 0.000 0.498 0.495 | 18 | 18.332 | -0.332 | 15.87 | 1.56 | 0.00 |

For an error bar the charges were found again in r²SCAN+U with lighter settings: 500 eV, a 3×1×1 mesh, a grid of 48×120×180 points and no rVV10.

```
* Integrated atomic properties
# Integrable properties 1 to 4
# Id   cp   ncp   Name  Z   mult     Volume            Pop             Lap          electrons
  1    1    1      Tc   43  --   8.57867296E+01  5.57135596E+01  1.38262410E+00  1.43989020E+01
  2    2    2      Tc   43  --   8.62516301E+01  4.16103124E+01 -3.00588457E+00  1.43631091E+01
  3    3    3      Tc   43  --   8.63908451E+01  4.16551148E+01 -6.23206648E+00  1.44202694E+01
  4    4    4      Tc   43  --   8.69914845E+01  5.15575837E+01  2.83781759E+00  1.43087290E+01
  5    5    5      Tc   43  --   8.56609100E+01  4.06163994E+01  3.50705400E+00  1.42677337E+01
  6    6    6      Tc   43  --   8.78217942E+01  4.12743544E+01 -5.55454918E+00  1.44006382E+01
  7    7    7      Tc   43  --   8.66894737E+01  4.40900208E+01  1.68625629E+00  1.43574515E+01
  8    8    8      Tc   43  --   8.84202552E+01  4.08575001E+01  7.17234947E+01  1.43962126E+01
  9    9    9      Gd   64  --   9.02704068E+01  6.04616974E+01  3.65882130E+00  1.63760806E+01
  10   10   10     Gd   64  --   8.97917427E+01  6.07178784E+01 -8.99588361E+00  1.63821231E+01
  11   11   11     Pt   78  --   1.05753361E+02  8.30531228E+01  1.41448041E+01  1.82345929E+01
  12   12   12     Pt   78  --   1.12853629E+02  7.66541438E+01  9.85810344E-01  1.84792189E+01
  13   13   13     Pt   78  --   1.06568071E+02  1.03361124E+02 -5.15347579E+01  1.82257852E+01
  14   14   14     Pt   78  --   1.21061765E+02  1.39785223E+02 -1.32241411E+01  1.85794140E+01
  15   15   15     Pt   78  --   1.13382551E+02  7.24255452E+01 -7.70162943E+00  1.83879330E+01
  16   16   16     Pt   78  --   1.16208577E+02  9.97233331E+01  7.33787505E+01  1.83993069E+01
  17   17   17     Pt   78  --   1.12211286E+02  9.19495395E+01 -1.27306105E+01  1.82870043E+01
  18   18   18     Pt   78  --   1.13129150E+02  7.81691191E+01  1.19306167E+00  1.83292627E+01
  19   19   19     Pt   78  --   1.14713994E+02  8.01212664E+01  2.85470230E+00  1.83970543E+01
  20   20   20     Pt   78  --   1.13789117E+02  7.65053955E+01  3.66770018E+00  1.84434219E+01
  21   21   21     Pt   78  --   1.14273428E+02  9.33335913E+01  1.13675626E+01  1.84673708E+01
  22   22   22     Pt   78  --   1.06500508E+02  7.61720633E+01 -4.31154391E-01  1.82233952E+01
  23   23   23     Pt   78  --   1.06510365E+02  7.41836400E+01 -7.28880393E+00  1.82101975E+01
  24   24   24     Pt   78  --   1.15255203E+02  2.69735230E+02  7.98333271E+00  1.83914022E+01
  25   25   25     Pt   78  --   1.14074252E+02  7.35064743E+01 -6.32041999E+01  1.84621502E+01
  26   26   26     Pt   78  --   1.11839580E+02  7.40585272E+01 -5.11319318E+00  1.83544557E+01
  27   27   27     Pt   78  --   1.07106001E+02  7.29581682E+01  1.20445482E+01  1.84264509E+01
  28   28   28     Pt   78  --   1.06937300E+02  7.24926771E+01 -1.16669412E+01  1.84091490E+01
  29   29   29     Pt   78  --   1.06089942E+02  7.24682018E+01 -1.50029121E+01  1.82556429E+01
  30   30   30     Pt   78  --   1.07164784E+02  8.13230351E+01  6.61843648E+00  1.82303550E+01
  31   31   31     Pt   78  --   1.06583369E+02  9.02903094E+01  8.55271927E+00  1.82470536E+01
  32   32   32     Pt   78  --   1.11696000E+02  7.46708719E+01  6.15256579E+00  1.82705309E+01
  33   33   33     Pt   78  --   1.07848054E+02  8.73754203E+01 -1.12312873E+01  1.82918566E+01
  34   34   34     Pt   78  --   1.06990699E+02  8.42152560E+01 -1.08220475E+01  1.83257602E+01
------------------------------------------------------------------------------------------------
  Sum                            3.53261626E+03  2.67708570E+03  1.45270462E-11  5.88000014E+02
```

critic2 took 2.0 s, reading the grids included, with 16 threads (AMD EPYC).

The error bar is the size of the change in each element's mean. It covers the settings, but neither the functional nor the choice of how to divide space.

| Element | First run (e) | Lighter settings (e) | ± |
| --- | --- | --- | --- |
| Gd | +1.610 | +1.621 | 0.010 |
| Tc | +0.638 | +0.636 | 0.002 |
| Pt | -0.347 | -0.347 | 0.000 |

Hirshfeld's rule divides space otherwise. It shares the density at each point among the atoms in proportion to their free, neutral densities, and usually gives smaller charges. Here it was applied to the smooth valence density of the first run.

```
* Integrated atomic properties
# Integrable properties 1 to 4
# Id   cp   ncp   Name  Z   mult     Volume            Pop             Lap          electrons
  1    1    1      Tc   43  --   9.95671528E+01  4.21390298E+01  1.83410413E+00  1.51153530E+01
  2    2    2      Tc   43  --   1.00905441E+02  4.21811356E+01  1.95170457E+00  1.51043423E+01
  3    3    3      Tc   43  --   9.98855228E+01  4.22722060E+01  1.75718583E+00  1.51123373E+01
  4    4    4      Tc   43  --   1.02514913E+02  4.34640466E+01  2.07515826E+00  1.51205260E+01
  5    5    5      Tc   43  --   1.02471907E+02  4.20067849E+01  2.23750561E+00  1.51339033E+01
  6    6    6      Tc   43  --   1.01602820E+02  4.22777727E+01  1.81120595E+00  1.51146015E+01
  7    7    7      Tc   43  --   1.01445019E+02  4.17813942E+01  1.96760626E+00  1.51133305E+01
  8    8    8      Tc   43  --   1.02799865E+02  4.18565852E+01  1.91834735E+00  1.51245208E+01
  9    9    9      Gd   64  --   1.28751273E+02  6.31753022E+01  4.19073147E+00  1.80770041E+01
  10   10   10     Gd   64  --   1.27804232E+02  6.26724806E+01  4.18223182E+00  1.80755892E+01
  11   11   11     Pt   78  --   1.00722687E+02  7.89639870E+01 -7.69664254E-01  1.79416096E+01
  12   12   12     Pt   78  --   1.01634072E+02  7.53295942E+01 -1.36820591E+00  1.79295587E+01
  13   13   13     Pt   78  --   1.01322478E+02  7.62642601E+01 -7.10717990E-01  1.79462232E+01
  14   14   14     Pt   78  --   1.08103156E+02  1.07212613E+02 -1.44539646E+00  1.80056682E+01
  15   15   15     Pt   78  --   1.04085142E+02  7.78188387E+01 -1.09417889E+00  1.79650213E+01
  16   16   16     Pt   78  --   1.06952993E+02  1.11347371E+02 -9.29206879E-01  1.80031013E+01
  17   17   17     Pt   78  --   1.05065262E+02  7.51197354E+01 -7.39466262E-01  1.79768519E+01
  18   18   18     Pt   78  --   1.05312860E+02  1.22506911E+02 -8.73427933E-01  1.79855716E+01
  19   19   19     Pt   78  --   1.05853354E+02  7.60702026E+01 -9.30387145E-01  1.80014819E+01
  20   20   20     Pt   78  --   1.03282412E+02  8.64253288E+01 -1.30671376E+00  1.79443650E+01
  21   21   21     Pt   78  --   1.03326872E+02  1.31473611E+02 -1.38771435E+00  1.79435057E+01
  22   22   22     Pt   78  --   1.01118876E+02  8.62397087E+01 -7.05730837E-01  1.79401184E+01
  23   23   23     Pt   78  --   1.01733034E+02  7.75284269E+01 -7.14728654E-01  1.79481219E+01
  24   24   24     Pt   78  --   1.06401043E+02  8.26489705E+01 -9.16050370E-01  1.80039263E+01
  25   25   25     Pt   78  --   1.03129601E+02  7.54301796E+01 -1.30718098E+00  1.79410018E+01
  26   26   26     Pt   78  --   1.03514409E+02  8.95590178E+01 -1.00113784E+00  1.79660857E+01
  27   27   27     Pt   78  --   9.76746037E+01  7.52279631E+01 -1.32535645E+00  1.79065703E+01
  28   28   28     Pt   78  --   9.76099441E+01  1.13974335E+02 -1.35730719E+00  1.78937636E+01
  29   29   29     Pt   78  --   9.93631874E+01  7.77851296E+01 -9.38028677E-01  1.79110576E+01
  30   30   30     Pt   78  --   1.01610253E+02  8.15993393E+01 -7.00854256E-01  1.79538651E+01
  31   31   31     Pt   78  --   1.01069006E+02  8.02591818E+01 -7.69269789E-01  1.79498195E+01
  32   32   32     Pt   78  --   1.05714048E+02  7.75003200E+01 -6.27168574E-01  1.80012297E+01
  33   33   33     Pt   78  --   1.01000390E+02  1.01406685E+02 -9.11803513E-01  1.79315456E+01
  34   34   34     Pt   78  --   9.92684317E+01  8.35679136E+01 -1.09608429E+00  1.79184313E+01
------------------------------------------------------------------------------------------------
  Sum                            3.53261626E+03  2.58508636E+03  6.60103083E-10  5.88000003E+02
```

critic2 took 13.6 s, reading the grids included, with 16 threads (AMD EPYC).

| Element | Valence | Mean N | Hirshfeld charge (e) | Bader charge (e) |
| --- | --- | --- | --- | --- |
| Gd | 18 | 18.076 | -0.076 | +1.610 |
| Tc | 15 | 15.117 | -0.117 | +0.638 |
| Pt | 18 | 17.955 | +0.045 | -0.347 |

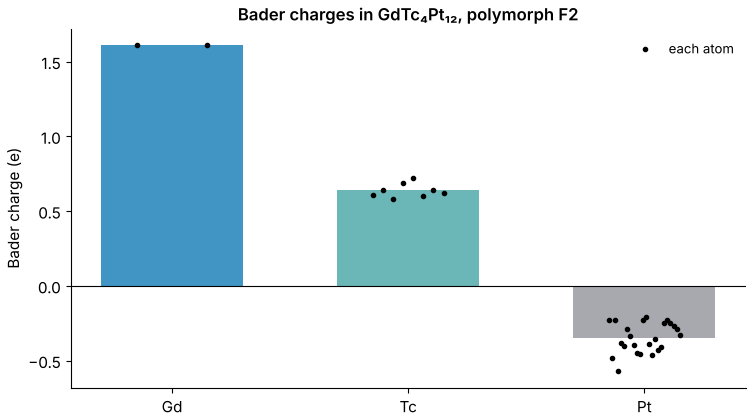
Ordering F2-1 (Pm). The Bader charge of each atom (dots) and each element's mean (bars).

Neighbours are pairs with no third atom in the sphere that they span, and within 1.2 times either atom's nearest distance, with each distance scaled by the two covalent radii. A contact with under a fifth of the density of the densest one between the same elements is left out, as is one whose line dips twice. Along each pair's straight line the density of all electrons was interpolated, and its least value found. That lies close to the bond critical point of an unbent bond. It is low where closed shells touch, and higher where electrons are shared. Its place divides the distance into two radii.

| Pair | Distance (Å) | In the cell | Least density (e/Å³) | First radius (Å) | Second radius (Å) |
| --- | --- | --- | --- | --- | --- |
| Tc2–Tc7 | 2.493 | 1 | 0.633 | 1.25 | 1.25 |
| Tc6–Tc8 | 2.551 | 1 | 0.554 | 1.28 | 1.28 |
| Tc1–Tc2 | 2.586 | 2 | 0.533 | 1.29 | 1.29 |
| Tc4–Tc5 | 2.595 | 2 | 0.533 | 1.30 | 1.30 |
| Tc3–Tc8 | 2.602 | 2 | 0.516 | 1.30 | 1.30 |
| Tc3–Tc6 | 2.618 | 2 | 0.506 | 1.31 | 1.31 |
| Tc1–Tc7 | 2.665 | 2 | 0.465 | 1.33 | 1.33 |
| Tc4–Tc6 | 2.995 | 1 | 0.238 | 1.50 | 1.50 |
| Pt2–Pt24 | 2.677 | 1 | 0.439 | 1.34 | 1.34 |
| Pt19–Pt23 | 2.679 | 2 | 0.449 | 1.34 | 1.34 |
| Pt12–Pt13 | 2.685 | 2 | 0.445 | 1.34 | 1.34 |
| Pt11–Pt19 | 2.686 | 1 | 0.446 | 1.34 | 1.34 |
| Pt12–Pt5 | 2.697 | 1 | 0.435 | 1.35 | 1.35 |
| Pt12–Pt8 | 2.709 | 2 | 0.427 | 1.35 | 1.35 |
| Pt15–Pt20 | 2.711 | 1 | 0.420 | 1.36 | 1.36 |
| Pt1–Pt3 | 2.720 | 2 | 0.420 | 1.36 | 1.36 |
| Pt19–Pt7 | 2.732 | 2 | 0.410 | 1.37 | 1.37 |
| Pt17–Pt20 | 2.738 | 2 | 0.401 | 1.37 | 1.37 |
| Pt1–Pt9 | 2.740 | 2 | 0.391 | 1.37 | 1.37 |
| Pt18–Pt5 | 2.740 | 1 | 0.405 | 1.37 | 1.37 |
| Pt14–Pt21 | 2.744 | 1 | 0.393 | 1.37 | 1.37 |
| Pt3–Pt7 | 2.747 | 2 | 0.401 | 1.37 | 1.37 |
| Pt16–Pt18 | 2.753 | 2 | 0.388 | 1.38 | 1.38 |
| Pt13–Pt6 | 2.758 | 2 | 0.375 | 1.38 | 1.38 |
| Pt20–Pt22 | 2.760 | 2 | 0.388 | 1.38 | 1.38 |
| Pt14–Pt23 | 2.761 | 2 | 0.374 | 1.38 | 1.38 |
| Pt10–Pt15 | 2.764 | 2 | 0.397 | 1.38 | 1.38 |
| Pt17–Pt24 | 2.767 | 1 | 0.379 | 1.41 | 1.36 |
| Pt19–Pt3 | 2.775 | 1 | 0.373 | 1.36 | 1.42 |
| Pt3–Pt6 | 2.776 | 1 | 0.373 | 1.39 | 1.39 |
| Pt10–Pt13 | 2.778 | 1 | 0.366 | 1.39 | 1.39 |
| Pt19–Pt21 | 2.778 | 1 | 0.380 | 1.39 | 1.39 |
| Pt1–Pt13 | 2.787 | 1 | 0.368 | 1.39 | 1.39 |
| Pt15–Pt22 | 2.794 | 2 | 0.374 | 1.40 | 1.40 |
| Pt16–Pt17 | 2.800 | 1 | 0.349 | 1.40 | 1.40 |
| Pt8–Pt9 | 2.801 | 2 | 0.368 | 1.40 | 1.40 |
| Pt18–Pt20 | 2.801 | 1 | 0.364 | 1.40 | 1.40 |
| Pt21–Pt24 | 2.803 | 2 | 0.358 | 1.40 | 1.40 |
| Pt14–Pt16 | 2.807 | 2 | 0.364 | 1.40 | 1.40 |
| Pt20–Pt24 | 2.807 | 2 | 0.345 | 1.40 | 1.40 |
| Pt10–Pt6 | 2.808 | 2 | 0.365 | 1.40 | 1.40 |
| Pt11–Pt2 | 2.808 | 2 | 0.364 | 1.40 | 1.40 |
| Pt21–Pt22 | 2.810 | 2 | 0.345 | 1.41 | 1.41 |
| Pt16–Pt5 | 2.813 | 2 | 0.355 | 1.41 | 1.41 |
| Pt17–Pt18 | 2.815 | 2 | 0.343 | 1.41 | 1.41 |
| Pt11–Pt7 | 2.816 | 2 | 0.362 | 1.41 | 1.41 |
| Pt5–Pt8 | 2.817 | 2 | 0.359 | 1.41 | 1.41 |
| Pt22–Pt24 | 2.825 | 1 | 0.333 | 1.41 | 1.41 |
| Pt2–Pt9 | 2.828 | 2 | 0.344 | 1.41 | 1.41 |
| Pt16–Pt23 | 2.829 | 1 | 0.335 | 1.41 | 1.41 |
| Pt12–Pt9 | 2.831 | 1 | 0.336 | 1.39 | 1.44 |
| Pt21–Pt23 | 2.835 | 2 | 0.336 | 1.45 | 1.39 |
| Pt6–Pt7 | 2.841 | 2 | 0.345 | 1.42 | 1.42 |
| Pt20–Pt21 | 2.845 | 1 | 0.335 | 1.42 | 1.42 |
| Pt1–Pt2 | 2.850 | 1 | 0.328 | 1.45 | 1.40 |
| Pt1–Pt8 | 2.856 | 1 | 0.309 | 1.40 | 1.46 |
| Pt13–Pt3 | 2.904 | 2 | 0.290 | 1.45 | 1.45 |
| Pt1–Pt12 | 2.948 | 2 | 0.266 | 1.47 | 1.47 |
| Pt13–Pt7 | 2.961 | 1 | 0.263 | 1.45 | 1.51 |
| Pt12–Pt3 | 2.965 | 1 | 0.270 | 1.48 | 1.48 |
| Pt22–Pt23 | 2.987 | 1 | 0.250 | 1.49 | 1.49 |
| Tc5–Pt24 | 2.620 | 1 | 0.491 | 1.26 | 1.36 |
| Tc5–Pt1 | 2.621 | 1 | 0.482 | 1.26 | 1.36 |
| Tc3–Pt17 | 2.628 | 1 | 0.466 | 1.26 | 1.37 |
| Tc4–Pt3 | 2.648 | 1 | 0.465 | 1.27 | 1.38 |
| Tc1–Pt18 | 2.659 | 1 | 0.438 | 1.28 | 1.38 |
| Tc2–Pt13 | 2.666 | 1 | 0.449 | 1.28 | 1.39 |
| Tc4–Pt21 | 2.683 | 1 | 0.432 | 1.29 | 1.40 |
| Tc8–Pt19 | 2.692 | 1 | 0.430 | 1.29 | 1.40 |
| Tc1–Pt12 | 2.697 | 1 | 0.414 | 1.27 | 1.43 |
| Tc6–Pt17 | 2.698 | 2 | 0.413 | 1.27 | 1.43 |
| Tc1–Pt15 | 2.699 | 1 | 0.408 | 1.27 | 1.43 |
| Tc6–Pt11 | 2.701 | 1 | 0.420 | 1.30 | 1.40 |
| Tc5–Pt21 | 2.703 | 2 | 0.417 | 1.30 | 1.41 |
| Tc7–Pt18 | 2.703 | 2 | 0.413 | 1.27 | 1.43 |
| Tc3–Pt2 | 2.711 | 1 | 0.408 | 1.27 | 1.44 |
| Tc3–Pt23 | 2.712 | 1 | 0.397 | 1.27 | 1.44 |
| Tc7–Pt10 | 2.713 | 1 | 0.397 | 1.30 | 1.41 |
| Tc4–Pt1 | 2.716 | 2 | 0.398 | 1.28 | 1.44 |
| Tc2–Pt18 | 2.721 | 2 | 0.400 | 1.28 | 1.44 |
| Tc7–Pt15 | 2.724 | 2 | 0.373 | 1.28 | 1.44 |
| Tc4–Pt24 | 2.725 | 2 | 0.398 | 1.28 | 1.44 |
| Tc3–Pt11 | 2.751 | 2 | 0.352 | 1.32 | 1.43 |
| Tc5–Pt3 | 2.752 | 2 | 0.376 | 1.29 | 1.46 |
| Tc6–Pt2 | 2.754 | 2 | 0.374 | 1.29 | 1.46 |
| Tc8–Pt23 | 2.761 | 2 | 0.373 | 1.30 | 1.46 |
| Tc1–Pt10 | 2.771 | 2 | 0.355 | 1.33 | 1.44 |
| Tc4–Pt9 | 2.784 | 1 | 0.359 | 1.34 | 1.45 |
| Tc2–Pt12 | 2.786 | 2 | 0.350 | 1.31 | 1.48 |
| Tc8–Pt17 | 2.787 | 2 | 0.359 | 1.31 | 1.48 |
| Tc6–Pt20 | 2.804 | 1 | 0.355 | 1.35 | 1.46 |
| Tc7–Pt17 | 2.805 | 1 | 0.353 | 1.35 | 1.46 |
| Tc1–Pt13 | 2.815 | 2 | 0.334 | 1.35 | 1.46 |
| Tc2–Pt5 | 2.828 | 2 | 0.305 | 1.36 | 1.47 |
| Tc8–Pt14 | 2.838 | 1 | 0.316 | 1.36 | 1.48 |
| Tc6–Pt24 | 2.843 | 2 | 0.318 | 1.34 | 1.51 |
| Tc8–Pt16 | 2.849 | 2 | 0.312 | 1.37 | 1.48 |
| Tc5–Pt23 | 2.851 | 1 | 0.313 | 1.34 | 1.51 |
| Tc5–Pt7 | 2.858 | 1 | 0.291 | 1.34 | 1.51 |
| Tc7–Pt20 | 2.858 | 2 | 0.306 | 1.37 | 1.49 |
| Tc2–Pt16 | 2.861 | 1 | 0.318 | 1.37 | 1.49 |
| Tc1–Pt6 | 2.864 | 1 | 0.307 | 1.35 | 1.52 |
| Tc4–Pt2 | 2.867 | 2 | 0.303 | 1.38 | 1.49 |
| Tc3–Pt19 | 2.871 | 2 | 0.296 | 1.38 | 1.49 |
| Tc8–Pt18 | 2.893 | 1 | 0.294 | 1.39 | 1.50 |
| Tc5–Pt19 | 2.917 | 2 | 0.271 | 1.40 | 1.52 |
| Tc2–Pt8 | 2.926 | 1 | 0.260 | 1.40 | 1.52 |
| Tc3–Pt7 | 2.967 | 1 | 0.254 | 1.39 | 1.57 |
| Gd1–Pt4 | 2.797 | 2 | 0.307 | 1.34 | 1.45 |
| Gd2–Pt4 | 2.810 | 2 | 0.299 | 1.35 | 1.46 |
| Gd2–Pt22 | 2.828 | 1 | 0.308 | 1.36 | 1.47 |
| Gd2–Pt5 | 2.853 | 2 | 0.280 | 1.37 | 1.48 |
| Gd2–Pt14 | 2.867 | 2 | 0.281 | 1.38 | 1.49 |
| Gd1–Pt11 | 2.873 | 2 | 0.268 | 1.38 | 1.49 |
| Gd2–Pt16 | 2.874 | 1 | 0.280 | 1.38 | 1.49 |
| Gd1–Pt2 | 2.885 | 1 | 0.278 | 1.38 | 1.50 |
| Gd1–Pt9 | 2.897 | 2 | 0.266 | 1.39 | 1.51 |
| Gd1–Pt7 | 2.901 | 1 | 0.255 | 1.39 | 1.51 |
| Gd1–Pt6 | 2.902 | 2 | 0.264 | 1.39 | 1.51 |
| Gd1–Pt8 | 2.908 | 1 | 0.256 | 1.40 | 1.51 |
| Gd2–Pt15 | 2.929 | 2 | 0.236 | 1.41 | 1.52 |
| Gd2–Pt10 | 2.934 | 1 | 0.254 | 1.38 | 1.56 |
| Gd2–Pt8 | 2.937 | 1 | 0.246 | 1.41 | 1.53 |
| Gd1–Pt10 | 2.947 | 1 | 0.235 | 1.41 | 1.53 |
| Gd1–Gd1 | 3.895 | 1 | 0.116 | 1.95 | 1.95 |
| Gd2–Gd2 | 3.895 | 1 | 0.116 | 1.95 | 1.95 |

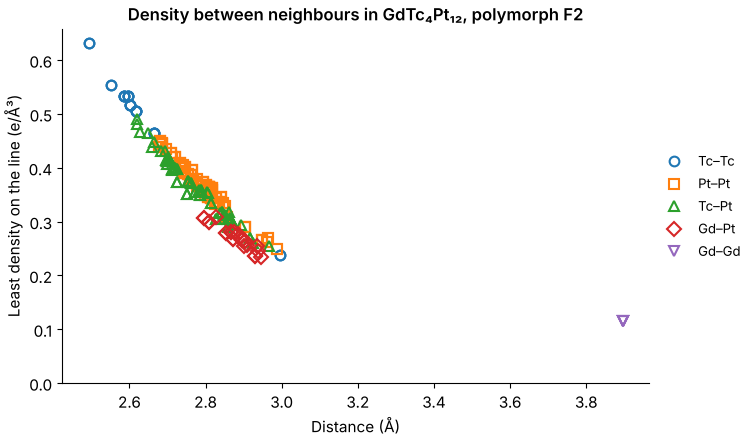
Ordering F2-1 (Pm). The least electron density on the straight line between each pair of neighbours, against their distance.

This is the density in e/Å³ along the densest contact of each pair of elements, against the share of the way from the first atom to the second.

| Share | Tc–Tc, 2.49 Å | Pt–Pt, 2.68 Å | Tc–Pt, 2.62 Å | Gd–Pt, 2.83 Å | Gd–Gd, 3.90 Å |
| --- | --- | --- | --- | --- | --- |
| 0.15 | 14.2 | 24.2 | 12.2 | 21.3 | 5.88 |
| 0.20 | 7.77 | 9.72 | 6.85 | 6.56 | 2.22 |
| 0.25 | 4.55 | 4.39 | 3.66 | 3.17 | 0.814 |
| 0.30 | 2.44 | 2.04 | 1.81 | 1.59 | 0.319 |
| 0.35 | 1.37 | 1.06 | 0.968 | 0.8 | 0.165 |
| 0.40 | 0.888 | 0.653 | 0.621 | 0.449 | 0.125 |
| 0.45 | 0.687 | 0.49 | 0.505 | 0.322 | 0.117 |
| 0.50 | 0.633 | 0.449 | 0.498 | 0.317 | 0.116 |
| 0.55 | 0.681 | 0.499 | 0.574 | 0.396 | 0.117 |
| 0.60 | 0.875 | 0.673 | 0.772 | 0.577 | 0.125 |
| 0.65 | 1.35 | 1.09 | 1.22 | 0.955 | 0.165 |
| 0.70 | 2.42 | 2.09 | 2.27 | 1.79 | 0.319 |
| 0.75 | 4.51 | 4.47 | 4.75 | 3.78 | 0.814 |
| 0.80 | 7.74 | 9.8 | 10.3 | 8.38 | 2.22 |
| 0.85 | 14.1 | 24.2 | 26.2 | 20.1 | 5.88 |

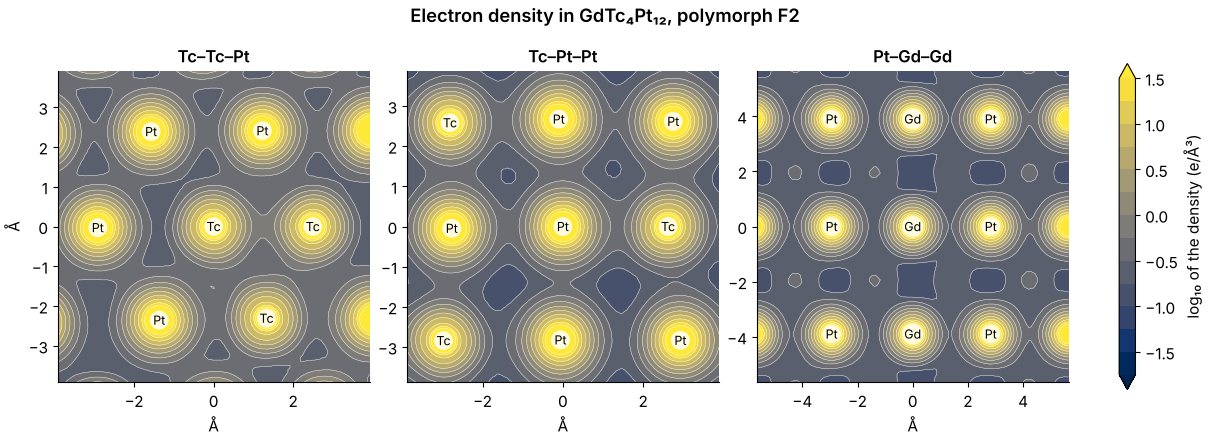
Ordering F2-1 (Pm). The density of all electrons in planes through Tc–Tc–Pt, Tc–Pt–Pt and Pt–Gd–Gd, with contours a quarter of a decade apart. Atoms within 0.35 Å of a plane are labelled.

The electron localisation function, ELF, is near 1 where electrons pair, 0.5 in a uniform gas, and near 0 between closed shells. It was found from the smooth valence orbitals, as the mean of the two spins', on a grid of 24×64×84 points, so it is only qualitative near a nucleus, and means nothing inside the cores. These are its values along the same lines.

| Share | Tc–Tc | Pt–Pt | Tc–Pt | Gd–Pt | Gd–Gd |
| --- | --- | --- | --- | --- | --- |
| 0.25 | 0.75 | 0.56 | 0.69 | 0.79 | 0.54 |
| 0.30 | 0.64 | 0.42 | 0.51 | 0.70 | 0.18 |
| 0.35 | 0.49 | 0.32 | 0.32 | 0.48 | 0.07 |
| 0.40 | 0.40 | 0.28 | 0.26 | 0.22 | 0.08 |
| 0.45 | 0.40 | 0.29 | 0.31 | 0.14 | 0.12 |
| 0.50 | 0.42 | 0.31 | 0.39 | 0.20 | 0.14 |
| 0.55 | 0.39 | 0.31 | 0.40 | 0.33 | 0.12 |
| 0.60 | 0.39 | 0.31 | 0.37 | 0.41 | 0.08 |
| 0.65 | 0.47 | 0.35 | 0.37 | 0.45 | 0.07 |
| 0.70 | 0.63 | 0.44 | 0.44 | 0.50 | 0.18 |
| 0.75 | 0.74 | 0.57 | 0.56 | 0.58 | 0.54 |

| Pair | Mean ELF where the density is least |
| --- | --- |
| Tc–Tc | 0.40 |
| Pt–Pt | 0.28 |
| Tc–Pt | 0.28 |
| Gd–Pt | 0.14 |
| Gd–Gd | 0.14 |

Its maxima above 0.6 that lie over 0.45 Å from every nucleus mark bonding pairs, lone pairs, or the closed outer shell of an anion or a cation. One this close to a heavy atom can lie inside its core. In a void with almost no density the function is unreliable. This is the highest beside each site.

| Nearest site | ELF | Fractional position | Distance (Å) | Next nearest | Its distance (Å) |
| --- | --- | --- | --- | --- | --- |
| Gd2 | 0.81 | 0.000 0.031 0.881 | 0.62 | Pt8 | 2.34 |
| Gd1 | 0.81 | 0.958 0.984 0.107 | 0.63 | Pt10 | 2.35 |
| Tc7 | 0.80 | 0.000 0.594 0.786 | 0.54 | Pt22 | 2.40 |
| Tc2 | 0.80 | 0.000 0.375 0.940 | 0.60 | Pt8 | 2.35 |
| Tc5 | 0.80 | 0.000 0.656 0.345 | 0.55 | Pt1 | 2.26 |
| Tc8 | 0.80 | 0.375 0.125 0.595 | 0.55 | Pt16 | 2.34 |
| Tc4 | 0.79 | 0.500 0.484 0.321 | 0.49 | Pt3 | 2.27 |
| Tc6 | 0.79 | 0.625 0.312 0.476 | 0.55 | Pt24 | 2.33 |
| Tc3 | 0.79 | 0.083 0.062 0.440 | 0.53 | Pt19 | 2.35 |
| Tc1 | 0.79 | 0.542 0.625 0.940 | 0.52 | Pt10 | 2.32 |

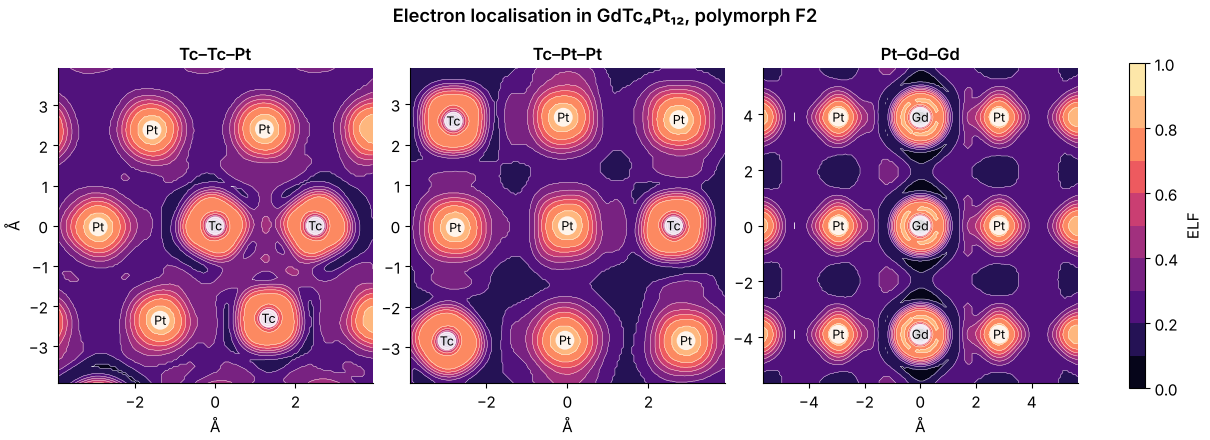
Ordering F2-1 (Pm). The electron localisation function of the valence electrons in planes through Tc–Tc–Pt, Tc–Pt–Pt and Pt–Gd–Gd. Atoms within 0.35 Å of a plane are labelled, and values inside their cores mean nothing. Any specks or ragged edges where the density is low are numerical noise.

VASP averages an electron's electrostatic energy in the smooth density over a small sphere round each nucleus. Between atoms of one element, a lower energy tends to bind the core electrons more tightly. It isn't a core level, which also feels exchange and correlation, and the true shape of the atom's own shells inside its sphere. So calculated core levels can split by more or less. These are VASP's values in eV, with the atoms in order of atomic number.

```
 average (electrostatic) potential at core
       1-100.4040       2-100.5662       3-100.3185       4-100.5420       5-100.5199
       6-100.4276       7-100.5176       8-100.4168       9 -79.6032      10 -79.5677
      11 -91.0478      12 -90.8835      13 -91.1782      14 -90.5964      15 -90.7344
      16 -90.6494      17 -90.9149      18 -90.7089      19 -90.5763      20 -90.8172
      21 -90.8885      22 -91.1221      23 -90.8858      24 -90.6050      25 -90.9699
      26 -90.6872      27 -91.2742      28 -91.3587      29 -91.1808      30 -90.9787
      31 -91.0759      32 -90.6873      33 -91.0303      34 -91.1254
```

| Site | Energy at the core (eV) | Below the element's mean (eV) | Madelung potential of the Bader charges (V) |
| --- | --- | --- | --- |
| Gd1 | -79.603 | +0.02 | -11.65 |
| Gd2 | -79.568 | -0.02 | -11.60 |
| Tc1 | -100.404 | -0.06 | -2.86 |
| Tc2 | -100.566 | +0.10 | -3.59 |
| Tc3 | -100.319 | -0.15 | -1.92 |
| Tc4 | -100.542 | +0.08 | -4.57 |
| Tc5 | -100.520 | +0.06 | -5.48 |
| Tc6 | -100.428 | -0.04 | -2.57 |
| Tc7 | -100.518 | +0.05 | -3.85 |
| Tc8 | -100.417 | -0.05 | -3.56 |
| Pt1 | -91.048 | +0.13 | 0.00 |
| Pt2 | -90.883 | -0.03 | +5.38 |
| Pt3 | -91.178 | +0.26 | -0.19 |
| Pt4 | -90.596 | -0.32 | +6.62 |
| Pt5 | -90.734 | -0.18 | +3.44 |
| Pt6 | -90.649 | -0.27 | +2.15 |
| Pt7 | -90.915 | 0.00 | +0.79 |
| Pt8 | -90.709 | -0.21 | +1.42 |
| Pt9 | -90.576 | -0.34 | +2.31 |
| Pt10 | -90.817 | -0.10 | +4.54 |
| Pt11 | -90.888 | -0.03 | +5.33 |
| Pt12 | -91.122 | +0.21 | -0.33 |
| Pt13 | -90.886 | -0.03 | -0.32 |
| Pt14 | -90.605 | -0.31 | +2.01 |
| Pt15 | -90.970 | +0.05 | +4.55 |
| Pt16 | -90.687 | -0.23 | +2.42 |
| Pt17 | -91.274 | +0.36 | +4.40 |
| Pt18 | -91.359 | +0.44 | +4.28 |
| Pt19 | -91.181 | +0.27 | +1.76 |
| Pt20 | -90.979 | +0.06 | -0.07 |
| Pt21 | -91.076 | +0.16 | +0.23 |
| Pt22 | -90.687 | -0.23 | -0.35 |
| Pt23 | -91.030 | +0.11 | +1.27 |
| Pt24 | -91.125 | +0.21 | +2.73 |

The Madelung potentials are Ewald sums over point charges at the other nuclei. A higher one binds electrons more tightly, but it leaves out the atom's own charge and the shapes of its neighbours, so it need not follow small shifts. Their energy, E = ½ Σ qV, is -1.17 eV per atom with the Bader charges.

### Ordering F2-31 (Pm)

The cell has 34 atoms, and these vectors in Å, which fix the axes x, y and z and all fractional coordinates: a₁ = (0.0000, -3.8979, 0.0000); a₂ = (-10.1220, 0.0000, -0.0003); a₃ = (4.7083, 0.0000, -13.2798). The density is that of r²SCAN+rVV10 in VASP at 600 eV, on a 9×4×3 mesh of k-points, and is tabulated on a grid of 60×150×216 points. A Hubbard U − J of 2.6 eV on the f shell of Gd is added, as calculated in VASP for this composition, chosen within the range tried to match HSE06's moment, and the structure is kept as it was relaxed, without a U and with the relaxation's own spins. That relaxation ended with no gap. The spins are parallel, as in the relaxation, which need not be the lowest order.

```
       N       E                     dE             d eps       ncg     rms          rms(c)
DAV:   1     0.152977257716E+05    0.15298E+05   -0.35321E+05 49712   0.260E+03
DAV:   2     0.804053088123E+03   -0.14494E+05   -0.14108E+05 51296   0.106E+03
DAV:   3    -0.161409077316E+04   -0.24181E+04   -0.22795E+04 63148   0.431E+02
DAV:   4    -0.189424957370E+04   -0.28016E+03   -0.24930E+03 71128   0.157E+02
DAV:   5    -0.192940207926E+04   -0.35153E+02   -0.31975E+02 81232   0.482E+01
DAV:   6    -0.193298542293E+04   -0.35833E+01   -0.33787E+01 90112   0.140E+01    0.433E+02
DAV:   7    -0.152127076180E+04    0.41171E+03   -0.14366E+02 69504   0.426E+01    0.293E+02
DAV:   8    -0.152822135355E+04   -0.69506E+01   -0.81700E+01 69816   0.556E+01    0.124E+02
DAV:   9    -0.153430077506E+04   -0.60794E+01   -0.48805E+01 74232   0.301E+01    0.670E+01
DAV:  10    -0.152498276755E+04    0.93180E+01   -0.14363E+01 67728   0.149E+01    0.360E+01
DAV:  11    -0.152508837869E+04   -0.10561E+00   -0.51131E+00 75112   0.910E+00    0.261E+01
DAV:  12    -0.152463126724E+04    0.45711E+00   -0.23682E+00 72160   0.694E+00    0.168E+01
DAV:  13    -0.152448574244E+04    0.14552E+00   -0.67112E-01 69472   0.399E+00    0.126E+01
DAV:  14    -0.152449303307E+04   -0.72906E-02   -0.21664E-01 77696   0.252E+00    0.100E+01
DAV:  15    -0.152448409287E+04    0.89402E-02   -0.28570E-01 71648   0.301E+00    0.584E+00
DAV:  16    -0.152443751192E+04    0.46581E-01   -0.15542E-01 72112   0.211E+00    0.427E+00
DAV:  17    -0.152444083573E+04   -0.33238E-02   -0.59729E-02 77072   0.108E+00    0.282E+00
DAV:  18    -0.152443998620E+04    0.84953E-03   -0.14406E-02 79896   0.490E-01    0.131E+00
DAV:  19    -0.152443993965E+04    0.46550E-04   -0.44112E-03 79128   0.260E-01    0.112E+00
DAV:  20    -0.152443966792E+04    0.27173E-03   -0.34775E-03 73384   0.228E-01    0.614E-01
DAV:  21    -0.152443947520E+04    0.19272E-03   -0.13591E-03 70368   0.141E-01    0.528E-01
DAV:  22    -0.152443958887E+04   -0.11367E-03   -0.47605E-04 74656   0.869E-02    0.231E-01
DAV:  23    -0.152443950925E+04    0.79615E-04   -0.29549E-04 66400   0.800E-02    0.114E-01
DAV:  24    -0.152443950759E+04    0.16643E-05   -0.11618E-04 61976   0.404E-02    0.830E-02
DAV:  25    -0.152443951248E+04   -0.48946E-05   -0.18369E-05 29456   0.227E-02
   1 F= -.15244395E+04 E0= -.15243815E+04  d E =-.116065E+00  mag=   -14.0931
```

This is critic2's table, with the atoms in order of atomic number. Volumes are in bohr³, each of 0.14818 Å³. The last column has the valence electrons in each basin, and the columns cp, ncp and mult, which label the sites, aren't used. Nor are Pop and Lap, the sums of the whole density and its Laplacian, which the cusps spoil.

```
* Integrated atomic properties
# Integrable properties 1 to 4
# Id   cp   ncp   Name  Z   mult     Volume            Pop             Lap          electrons
  1    1    1      Tc   43  --   8.54859215E+01  5.83914012E+01  1.98177935E+01  1.43863721E+01
  2    2    2      Tc   43  --   8.60774966E+01  4.98423480E+01  1.33120046E-01  1.43515403E+01
  3    3    3      Tc   43  --   8.70453674E+01  4.47525064E+01  4.93689646E-01  1.43344152E+01
  4    4    4      Tc   43  --   8.48925885E+01  4.13250668E+01  3.29394114E-01  1.43691373E+01
  5    5    5      Tc   43  --   8.73171316E+01  4.10831994E+01 -8.39189734E+00  1.44065084E+01
  6    6    6      Tc   43  --   8.69981459E+01  7.04046047E+01  2.59434644E+01  1.43649509E+01
  7    7    7      Tc   43  --   8.65040901E+01  4.08674945E+01 -1.25378164E+01  1.42932397E+01
  8    8    8      Tc   43  --   8.68292655E+01  4.08137783E+01 -1.92955870E+01  1.43614281E+01
  9    9    9      Gd   64  --   9.11395468E+01  6.13421114E+01  1.30627783E+01  1.63867251E+01
  10   10   10     Gd   64  --   8.94837502E+01  6.10708909E+01  4.89324174E+00  1.63921058E+01
  11   11   11     Pt   78  --   1.07291189E+02  8.01562212E+01 -2.82770549E+01  1.81405508E+01
  12   12   12     Pt   78  --   1.11500461E+02  7.44093542E+01  4.36171284E+00  1.83809333E+01
  13   13   13     Pt   78  --   1.06222743E+02  7.63047894E+01  1.27939161E+01  1.82046381E+01
  14   14   14     Pt   78  --   1.19768300E+02  8.78548168E+01 -1.39061779E+01  1.85517022E+01
  15   15   15     Pt   78  --   1.13124462E+02  7.71331900E+01  1.48451413E+00  1.83873625E+01
  16   16   16     Pt   78  --   1.16645503E+02  7.44649965E+01  6.16626387E+00  1.84186288E+01
  17   17   17     Pt   78  --   1.13409870E+02  8.13923791E+01 -3.21713249E+01  1.84303264E+01
  18   18   18     Pt   78  --   1.12895199E+02  8.02927578E+01 -1.24081468E+01  1.83270906E+01
  19   19   19     Pt   78  --   1.15289063E+02  7.55633214E+01 -8.91589875E+00  1.83544869E+01
  20   20   20     Pt   78  --   1.13072937E+02  8.69385030E+01 -5.32234290E+01  1.84412433E+01
  21   21   21     Pt   78  --   1.16302559E+02  8.44506357E+01 -5.17000468E+00  1.85452496E+01
  22   22   22     Pt   78  --   1.06541833E+02  7.62559301E+01 -9.98980195E+00  1.82250115E+01
  23   23   23     Pt   78  --   1.06343645E+02  1.89691033E+02  7.76491031E+01  1.81994328E+01
  24   24   24     Pt   78  --   1.15013619E+02  8.25278979E+01  6.95867174E-01  1.84096607E+01
  25   25   25     Pt   78  --   1.13571173E+02  7.78233049E+01 -1.00784215E+01  1.84644360E+01
  26   26   26     Pt   78  --   1.11434055E+02  7.57759751E+01  1.28444704E+00  1.82826004E+01
  27   27   27     Pt   78  --   1.06809438E+02  8.53077741E+01  5.37889457E-01  1.82561121E+01
  28   28   28     Pt   78  --   1.07781924E+02  7.59151483E+01 -4.51100120E+00  1.83164117E+01
  29   29   29     Pt   78  --   1.06458897E+02  7.57809212E+01  5.82509934E-01  1.83580436E+01
  30   30   30     Pt   78  --   1.08485214E+02  7.78855345E+01 -1.51814216E+01  1.82597309E+01
  31   31   31     Pt   78  --   1.11826918E+02  7.73487232E+01  2.54349778E+01  1.83438605E+01
  32   32   32     Pt   78  --   1.08298802E+02  8.27274193E+01  2.79212314E+00  1.84185887E+01
  33   33   33     Pt   78  --   1.09236624E+02  7.82379066E+01  1.40714049E+01  1.83422385E+01
  34   34   34     Pt   78  --   1.06719033E+02  7.58576890E+01  2.15297727E+01  1.82952395E+01
------------------------------------------------------------------------------------------------
  Sum                            3.53581677E+03  2.51998962E+03 -5.45945511E-11  5.88000002E+02
```

critic2 took 5.4 s, reading the grids included, with 16 threads (AMD EPYC).

The basins hold 588.000 of the cell's 588 valence electrons, and fill 523.95 of its 523.95 Å³. An atom's charge is the valence count that the calculation gives it, less the electrons N in its basin. Its radius is that of a sphere of the basin's volume.

The moments are sums of VASP's spin density in soft-edged spheres round the atoms, as large as can be without overlapping (radii Gd 1.27 Å). They miss the spin between the spheres, so they can lie below VASP's projected moments.

| Site | Atoms | Fractional position | Valence | N | Charge (e) | Volume (Å³) | Radius (Å) | Moment in a sphere (μB) |
| --- | --- | --- | --- | --- | --- | --- | --- | --- |
| Gd1 | 1 | 0.500 0.031 0.149 | 18 | 16.387 | +1.613 | 13.51 | 1.48 | -7.02 |
| Gd2 | 1 | 0.500 0.970 0.851 | 18 | 16.392 | +1.608 | 13.26 | 1.47 | -7.02 |
| Tc1 | 1 | 0.000 0.574 0.931 | 15 | 14.386 | +0.614 | 12.67 | 1.45 | +0.01 |
| Tc2 | 1 | 0.500 0.399 0.908 | 15 | 14.351 | +0.649 | 12.76 | 1.45 | 0.00 |
| Tc3 | 1 | 0.500 0.107 0.448 | 15 | 14.334 | +0.666 | 12.90 | 1.45 | -0.02 |
| Tc4 | 1 | 0.500 0.684 0.392 | 15 | 14.369 | +0.631 | 12.58 | 1.44 | -0.01 |
| Tc5 | 1 | 0.000 0.864 0.412 | 15 | 14.406 | +0.594 | 12.94 | 1.46 | 0.00 |
| Tc6 | 1 | 0.000 0.713 0.523 | 15 | 14.365 | +0.635 | 12.89 | 1.45 | 0.00 |
| Tc7 | 1 | 0.000 0.282 0.471 | 15 | 14.293 | +0.707 | 12.82 | 1.45 | +0.02 |
| Tc8 | 1 | 0.500 0.550 0.799 | 15 | 14.361 | +0.639 | 12.87 | 1.45 | -0.02 |
| Pt1 | 1 | 0.500 0.455 0.217 | 18 | 18.141 | -0.141 | 15.90 | 1.56 | +0.01 |
| Pt2 | 1 | 0.500 0.263 0.331 | 18 | 18.381 | -0.381 | 16.52 | 1.58 | +0.01 |
| Pt3 | 1 | 0.000 0.651 0.241 | 18 | 18.205 | -0.205 | 15.74 | 1.55 | +0.01 |
| Pt4 | 1 | 0.000 0.002 0.001 | 18 | 18.552 | -0.552 | 17.75 | 1.62 | +0.02 |
| Pt5 | 1 | 0.000 0.186 0.882 | 18 | 18.387 | -0.387 | 16.76 | 1.59 | +0.02 |
| Pt6 | 1 | 0.000 0.810 0.114 | 18 | 18.419 | -0.419 | 17.29 | 1.60 | +0.02 |
| Pt7 | 1 | 0.500 0.849 0.274 | 18 | 18.430 | -0.430 | 16.81 | 1.59 | +0.01 |
| Pt8 | 1 | 0.500 0.220 0.031 | 18 | 18.327 | -0.327 | 16.73 | 1.59 | +0.02 |
| Pt9 | 1 | 0.000 0.251 0.178 | 18 | 18.355 | -0.355 | 17.08 | 1.60 | +0.02 |
| Pt10 | 1 | 0.500 0.779 0.966 | 18 | 18.441 | -0.441 | 16.76 | 1.59 | +0.02 |
| Pt11 | 1 | 0.000 0.054 0.309 | 18 | 18.545 | -0.545 | 17.23 | 1.60 | +0.01 |
| Pt12 | 1 | 0.000 0.415 0.053 | 18 | 18.225 | -0.225 | 15.79 | 1.56 | +0.01 |
| Pt13 | 1 | 0.500 0.607 0.084 | 18 | 18.199 | -0.199 | 15.76 | 1.56 | 0.00 |
| Pt14 | 1 | 0.000 0.934 0.696 | 18 | 18.410 | -0.410 | 17.04 | 1.60 | +0.01 |
| Pt15 | 1 | 0.000 0.746 0.821 | 18 | 18.464 | -0.464 | 16.83 | 1.59 | +0.01 |
| Pt16 | 1 | 0.500 0.152 0.733 | 18 | 18.283 | -0.283 | 16.51 | 1.58 | +0.01 |
| Pt17 | 1 | 0.000 0.475 0.361 | 18 | 18.256 | -0.256 | 15.83 | 1.56 | +0.01 |
| Pt18 | 1 | 0.500 0.331 0.614 | 18 | 18.316 | -0.316 | 15.97 | 1.56 | 0.00 |
| Pt19 | 1 | 0.000 0.355 0.766 | 18 | 18.358 | -0.358 | 15.78 | 1.56 | +0.01 |
| Pt20 | 1 | 0.000 0.528 0.642 | 18 | 18.260 | -0.260 | 16.08 | 1.57 | +0.01 |
| Pt21 | 1 | 0.500 0.727 0.674 | 18 | 18.344 | -0.344 | 16.57 | 1.58 | +0.01 |
| Pt22 | 1 | 0.500 0.913 0.550 | 18 | 18.419 | -0.419 | 16.05 | 1.56 | 0.00 |
| Pt23 | 1 | 0.000 0.117 0.582 | 18 | 18.342 | -0.342 | 16.19 | 1.57 | 0.00 |
| Pt24 | 1 | 0.500 0.508 0.498 | 18 | 18.295 | -0.295 | 15.81 | 1.56 | +0.01 |

For an error bar the charges were found again in r²SCAN+U with lighter settings: 500 eV, a 3×1×1 mesh, a grid of 48×120×180 points and no rVV10.

```
* Integrated atomic properties
# Integrable properties 1 to 4
# Id   cp   ncp   Name  Z   mult     Volume            Pop             Lap          electrons
  1    1    1      Tc   43  --   8.54907604E+01  4.22872714E+01 -5.79078140E+00  1.43906879E+01
  2    2    2      Tc   43  --   8.61492004E+01  4.12063601E+01  5.79865040E+00  1.43587587E+01
  3    3    3      Tc   43  --   8.71343225E+01  4.14572578E+01  3.09103527E+00  1.43346495E+01
  4    4    4      Tc   43  --   8.47745806E+01  4.15959523E+01  2.19434869E+00  1.43619316E+01
  5    5    5      Tc   43  --   8.74608187E+01  4.09815709E+01  1.05031400E+01  1.44160787E+01
  6    6    6      Tc   43  --   8.69663946E+01  4.08611694E+01 -1.77649523E+00  1.43592218E+01
  7    7    7      Tc   43  --   8.65992559E+01  4.41837551E+01  4.23651942E+01  1.42989007E+01
  8    8    8      Tc   43  --   8.68040962E+01  4.73729680E+01  5.45479650E-01  1.43577069E+01
  9    9    9      Gd   64  --   9.08765453E+01  6.44211604E+01  1.32804229E+01  1.63690186E+01
  10   10   10     Gd   64  --   8.93762604E+01  6.09908341E+01  7.12337346E+00  1.63849317E+01
  11   11   11     Pt   78  --   1.07314824E+02  7.61920768E+01 -2.23357281E+01  1.81431457E+01
  12   12   12     Pt   78  --   1.11523914E+02  7.37081306E+01  2.57084376E+00  1.83846972E+01
  13   13   13     Pt   78  --   1.06098113E+02  7.73253712E+01 -2.65713202E+01  1.81987226E+01
  14   14   14     Pt   78  --   1.19869912E+02  1.02332331E+02  1.30463174E+01  1.85587894E+01
  15   15   15     Pt   78  --   1.13145442E+02  7.34874743E+01 -8.62580976E+00  1.83886901E+01
  16   16   16     Pt   78  --   1.16749489E+02  7.54348247E+01 -1.93731323E+01  1.84288027E+01
  17   17   17     Pt   78  --   1.13410311E+02  7.95455022E+01 -8.28653865E+00  1.84284946E+01
  18   18   18     Pt   78  --   1.12894326E+02  7.23697414E+01 -6.60802485E+00  1.83239814E+01
  19   19   19     Pt   78  --   1.15403363E+02  1.15406312E+02  3.77595353E+01  1.83560827E+01
  20   20   20     Pt   78  --   1.12974887E+02  7.46292819E+01  7.64391702E+00  1.84388212E+01
  21   21   21     Pt   78  --   1.16371067E+02  7.25993467E+01 -2.14960302E+01  1.85538979E+01
  22   22   22     Pt   78  --   1.06536148E+02  7.63802201E+01 -1.26205168E+01  1.82195105E+01
  23   23   23     Pt   78  --   1.06269076E+02  9.21207556E+01  4.57964463E+00  1.81959181E+01
  24   24   24     Pt   78  --   1.15054037E+02  9.21198812E+01  1.01041023E+01  1.84108862E+01
  25   25   25     Pt   78  --   1.13647707E+02  7.33975256E+01  1.39722821E+00  1.84631374E+01
  26   26   26     Pt   78  --   1.11498041E+02  9.33513717E+01  7.74629031E+00  1.82812656E+01
  27   27   27     Pt   78  --   1.06684997E+02  2.07332954E+02 -2.02138588E+01  1.82486643E+01
  28   28   28     Pt   78  --   1.07785378E+02  7.38247627E+01 -8.99390565E+00  1.83207002E+01
  29   29   29     Pt   78  --   1.06500208E+02  8.18400227E+01 -1.59300857E+01  1.83621161E+01
  30   30   30     Pt   78  --   1.08350384E+02  7.20677155E+01  1.78940967E+01  1.82552467E+01
  31   31   31     Pt   78  --   1.11713548E+02  8.41661570E+01 -4.85475588E+00  1.83402388E+01
  32   32   32     Pt   78  --   1.08298630E+02  7.44697364E+01  3.25413732E-01  1.84197284E+01
  33   33   33     Pt   78  --   1.09403322E+02  9.22842438E+01 -7.18653433E+00  1.83513414E+01
  34   34   34     Pt   78  --   1.06687407E+02  7.85014196E+01  2.69448388E+00  1.82952481E+01
------------------------------------------------------------------------------------------------
  Sum                            3.53581677E+03  2.55024546E+03 -1.53530522E-10  5.88000014E+02
```

critic2 took 2.1 s, reading the grids included, with 16 threads (AMD EPYC).

The error bar is the size of the change in each element's mean. It covers the settings, but neither the functional nor the choice of how to divide space.

| Element | First run (e) | Lighter settings (e) | ± |
| --- | --- | --- | --- |
| Gd | +1.611 | +1.623 | 0.012 |
| Tc | +0.642 | +0.640 | 0.001 |
| Pt | -0.348 | -0.349 | 0.001 |

Hirshfeld's rule divides space otherwise. It shares the density at each point among the atoms in proportion to their free, neutral densities, and usually gives smaller charges. Here it was applied to the smooth valence density of the first run.

```
* Integrated atomic properties
# Integrable properties 1 to 4
# Id   cp   ncp   Name  Z   mult     Volume            Pop             Lap          electrons
  1    1    1      Tc   43  --   9.93327135E+01  5.91394012E+01  1.88393979E+00  1.51127054E+01
  2    2    2      Tc   43  --   1.00883666E+02  5.06168098E+01  1.96996513E+00  1.51033922E+01
  3    3    3      Tc   43  --   1.01946053E+02  4.55438124E+01  1.91758002E+00  1.51021148E+01
  4    4    4      Tc   43  --   9.89284432E+01  4.20908030E+01  1.83584382E+00  1.51127885E+01
  5    5    5      Tc   43  --   1.00756805E+02  4.18013249E+01  1.69729164E+00  1.51039002E+01
  6    6    6      Tc   43  --   1.01865713E+02  7.11840011E+01  2.03727758E+00  1.51215143E+01
  7    7    7      Tc   43  --   1.02984400E+02  4.17301341E+01  2.15762708E+00  1.51299038E+01
  8    8    8      Tc   43  --   1.01666522E+02  4.15919139E+01  1.93322671E+00  1.51164926E+01
  9    9    9      Gd   64  --   1.29801102E+02  6.30722194E+01  4.14033147E+00  1.80702548E+01
  10   10   10     Gd   64  --   1.27011824E+02  6.28044571E+01  4.18033614E+00  1.80775846E+01
  11   11   11     Pt   78  --   1.04225877E+02  8.00036117E+01 -3.48226609E-01  1.79911590E+01
  12   12   12     Pt   78  --   1.02973208E+02  7.39675903E+01 -1.07527492E+00  1.79525248E+01
  13   13   13     Pt   78  --   1.01289835E+02  7.60305386E+01 -6.89820664E-01  1.79387413E+01
  14   14   14     Pt   78  --   1.07459087E+02  8.72858500E+01 -1.41368619E+00  1.80001065E+01
  15   15   15     Pt   78  --   1.03988596E+02  7.67028140E+01 -1.08646899E+00  1.79696303E+01
  16   16   16     Pt   78  --   1.07083161E+02  7.40449916E+01 -9.39553042E-01  1.80084854E+01
  17   17   17     Pt   78  --   1.03053844E+02  8.08832971E+01 -1.19213066E+00  1.79350041E+01
  18   18   18     Pt   78  --   1.05219689E+02  7.99418992E+01 -8.44812435E-01  1.79853498E+01
  19   19   19     Pt   78  --   1.07482658E+02  7.52262309E+01 -7.56805788E-01  1.80251966E+01
  20   20   20     Pt   78  --   1.02759840E+02  8.64266507E+01 -1.30439897E+00  1.79446818E+01
  21   21   21     Pt   78  --   1.03408530E+02  8.38185887E+01 -1.54598710E+00  1.79322680E+01
  22   22   22     Pt   78  --   1.01276371E+02  7.59672890E+01 -6.72724681E-01  1.79443602E+01
  23   23   23     Pt   78  --   1.01644735E+02  1.89427655E+02 -7.56687652E-01  1.79442549E+01
  24   24   24     Pt   78  --   1.06006531E+02  8.21094186E+01 -1.00437742E+00  1.80023828E+01
  25   25   25     Pt   78  --   1.02739388E+02  7.72820833E+01 -1.33138987E+00  1.79392236E+01
  26   26   26     Pt   78  --   1.05319712E+02  7.54866251E+01 -6.70059051E-01  1.79999207E+01
  27   27   27     Pt   78  --   1.00485829E+02  8.49708926E+01 -8.57000184E-01  1.79291476E+01
  28   28   28     Pt   78  --   1.00700762E+02  7.55317604E+01 -9.52738108E-01  1.79445644E+01
  29   29   29     Pt   78  --   9.86562359E+01  7.53166149E+01 -1.18327034E+00  1.79093595E+01
  30   30   30     Pt   78  --   1.01755778E+02  7.75619044E+01 -7.91242267E-01  1.79442145E+01
  31   31   31     Pt   78  --   1.03534041E+02  7.69586621E+01 -9.56519785E-01  1.79640887E+01
  32   32   32     Pt   78  --   9.87185698E+01  8.21790400E+01 -1.38821790E+00  1.78883507E+01
  33   33   33     Pt   78  --   1.01310581E+02  7.78170132E+01 -9.82100222E-01  1.79331827E+01
  34   34   34     Pt   78  --   9.95466645E+01  7.54737260E+01 -1.00992655E+00  1.79231531E+01
------------------------------------------------------------------------------------------------
  Sum                            3.53581677E+03  2.51998962E+03  4.88324670E-09  5.88000002E+02
```

critic2 took 16.9 s, reading the grids included, with 16 threads (AMD EPYC).

| Element | Valence | Mean N | Hirshfeld charge (e) | Bader charge (e) |
| --- | --- | --- | --- | --- |
| Gd | 18 | 18.074 | -0.074 | +1.611 |
| Tc | 15 | 15.113 | -0.113 | +0.642 |
| Pt | 18 | 17.956 | +0.044 | -0.348 |

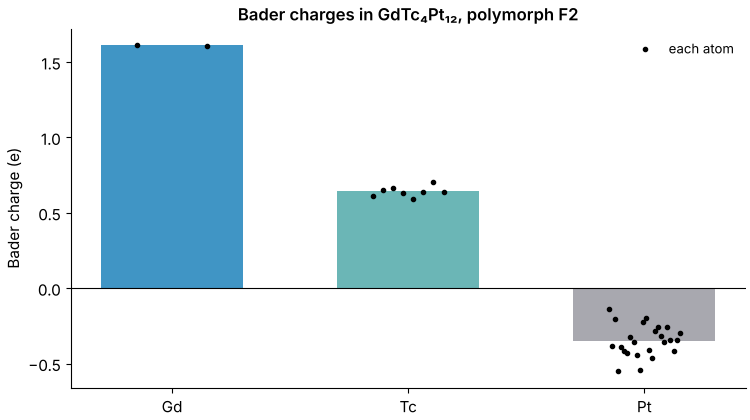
Ordering F2-31 (Pm). The Bader charge of each atom (dots) and each element's mean (bars).

Neighbours are pairs with no third atom in the sphere that they span, and within 1.2 times either atom's nearest distance, with each distance scaled by the two covalent radii. A contact with under a fifth of the density of the densest one between the same elements is left out, as is one whose line dips twice. Along each pair's straight line the density of all electrons was interpolated, and its least value found. That lies close to the bond critical point of an unbent bond. It is low where closed shells touch, and higher where electrons are shared. Its place divides the distance into two radii.

| Pair | Distance (Å) | In the cell | Least density (e/Å³) | First radius (Å) | Second radius (Å) |
| --- | --- | --- | --- | --- | --- |
| Tc2–Tc8 | 2.503 | 1 | 0.620 | 1.25 | 1.25 |
| Tc5–Tc6 | 2.525 | 1 | 0.590 | 1.26 | 1.26 |
| Tc1–Tc2 | 2.579 | 2 | 0.538 | 1.29 | 1.29 |
| Tc3–Tc7 | 2.582 | 2 | 0.541 | 1.29 | 1.29 |
| Tc4–Tc5 | 2.616 | 2 | 0.502 | 1.31 | 1.31 |
| Tc4–Tc6 | 2.629 | 2 | 0.494 | 1.31 | 1.31 |
| Tc1–Tc8 | 2.656 | 2 | 0.472 | 1.33 | 1.33 |
| Tc3–Tc5 | 3.046 | 2 | 0.214 | 1.52 | 1.52 |
| Tc4–Pt22 | 2.614 | 1 | 0.478 | 1.23 | 1.39 |
| Tc1–Pt19 | 2.620 | 1 | 0.475 | 1.26 | 1.36 |
| Tc3–Pt2 | 2.636 | 1 | 0.470 | 1.27 | 1.37 |
| Tc5–Pt3 | 2.639 | 1 | 0.468 | 1.27 | 1.37 |
| Tc7–Pt23 | 2.644 | 1 | 0.463 | 1.27 | 1.37 |
| Tc7–Pt11 | 2.645 | 1 | 0.463 | 1.27 | 1.38 |
| Tc3–Pt18 | 2.661 | 1 | 0.450 | 1.28 | 1.38 |
| Tc2–Pt13 | 2.666 | 1 | 0.448 | 1.28 | 1.39 |
| Tc4–Pt24 | 2.668 | 1 | 0.443 | 1.25 | 1.41 |
| Tc5–Pt22 | 2.675 | 2 | 0.431 | 1.26 | 1.42 |
| Tc3–Pt11 | 2.684 | 2 | 0.409 | 1.26 | 1.42 |
| Tc1–Pt15 | 2.693 | 1 | 0.415 | 1.27 | 1.43 |
| Tc3–Pt23 | 2.695 | 2 | 0.424 | 1.29 | 1.40 |
| Tc8–Pt19 | 2.697 | 2 | 0.419 | 1.27 | 1.43 |
| Tc6–Pt14 | 2.705 | 1 | 0.418 | 1.30 | 1.41 |
| Tc8–Pt10 | 2.705 | 1 | 0.401 | 1.30 | 1.41 |
| Tc1–Pt12 | 2.708 | 1 | 0.405 | 1.27 | 1.44 |
| Tc6–Pt17 | 2.713 | 1 | 0.410 | 1.30 | 1.41 |
| Tc2–Pt19 | 2.717 | 2 | 0.401 | 1.28 | 1.44 |
| Tc8–Pt15 | 2.722 | 2 | 0.374 | 1.28 | 1.44 |
| Tc5–Pt7 | 2.723 | 2 | 0.394 | 1.28 | 1.44 |
| Tc7–Pt18 | 2.725 | 2 | 0.399 | 1.31 | 1.42 |
| Tc4–Pt7 | 2.728 | 1 | 0.371 | 1.28 | 1.45 |
| Tc7–Pt2 | 2.730 | 2 | 0.398 | 1.31 | 1.42 |
| Tc6–Pt22 | 2.744 | 2 | 0.390 | 1.29 | 1.45 |
| Tc4–Pt1 | 2.761 | 1 | 0.365 | 1.30 | 1.46 |
| Tc5–Pt11 | 2.771 | 1 | 0.359 | 1.30 | 1.47 |
| Tc1–Pt10 | 2.773 | 2 | 0.354 | 1.33 | 1.44 |
| Tc6–Pt24 | 2.776 | 2 | 0.349 | 1.30 | 1.47 |
| Tc2–Pt12 | 2.792 | 2 | 0.350 | 1.31 | 1.48 |
| Tc3–Pt22 | 2.792 | 1 | 0.351 | 1.31 | 1.48 |
| Tc8–Pt18 | 2.799 | 1 | 0.358 | 1.34 | 1.46 |
| Tc4–Pt17 | 2.803 | 2 | 0.338 | 1.35 | 1.46 |
| Tc4–Pt3 | 2.822 | 2 | 0.332 | 1.35 | 1.47 |
| Tc1–Pt13 | 2.836 | 2 | 0.324 | 1.36 | 1.47 |
| Tc2–Pt5 | 2.837 | 2 | 0.300 | 1.36 | 1.48 |
| Tc7–Pt20 | 2.837 | 1 | 0.328 | 1.33 | 1.50 |
| Tc6–Pt21 | 2.849 | 2 | 0.310 | 1.37 | 1.48 |
| Tc2–Pt16 | 2.857 | 1 | 0.319 | 1.37 | 1.49 |
| Tc1–Pt6 | 2.867 | 1 | 0.302 | 1.35 | 1.52 |
| Tc7–Pt17 | 2.869 | 1 | 0.306 | 1.35 | 1.52 |
| Tc5–Pt23 | 2.870 | 1 | 0.314 | 1.35 | 1.52 |
| Tc8–Pt20 | 2.893 | 2 | 0.289 | 1.39 | 1.50 |
| Tc2–Pt8 | 2.896 | 1 | 0.274 | 1.39 | 1.51 |
| Tc6–Pt20 | 2.899 | 1 | 0.287 | 1.39 | 1.51 |
| Tc8–Pt21 | 2.904 | 1 | 0.282 | 1.39 | 1.51 |
| Tc3–Pt7 | 2.922 | 1 | 0.284 | 1.37 | 1.55 |
| Tc7–Pt24 | 2.936 | 2 | 0.259 | 1.41 | 1.53 |
| Pt12–Pt13 | 2.679 | 2 | 0.448 | 1.34 | 1.34 |
| Pt17–Pt24 | 2.685 | 2 | 0.447 | 1.34 | 1.34 |
| Pt1–Pt3 | 2.715 | 2 | 0.420 | 1.36 | 1.36 |
| Pt21–Pt24 | 2.717 | 1 | 0.407 | 1.36 | 1.36 |
| Pt12–Pt8 | 2.719 | 2 | 0.419 | 1.36 | 1.36 |
| Pt18–Pt20 | 2.719 | 2 | 0.419 | 1.36 | 1.36 |
| Pt3–Pt7 | 2.724 | 2 | 0.420 | 1.36 | 1.36 |
| Pt20–Pt21 | 2.730 | 2 | 0.412 | 1.36 | 1.36 |
| Pt19–Pt5 | 2.732 | 1 | 0.409 | 1.37 | 1.37 |
| Pt15–Pt20 | 2.733 | 1 | 0.404 | 1.37 | 1.37 |
| Pt12–Pt5 | 2.736 | 1 | 0.401 | 1.37 | 1.37 |
| Pt1–Pt9 | 2.759 | 2 | 0.372 | 1.38 | 1.38 |
| Pt13–Pt6 | 2.759 | 2 | 0.373 | 1.38 | 1.38 |
| Pt16–Pt19 | 2.761 | 2 | 0.382 | 1.38 | 1.38 |
| Pt10–Pt15 | 2.765 | 2 | 0.395 | 1.38 | 1.38 |
| Pt1–Pt17 | 2.766 | 2 | 0.383 | 1.38 | 1.38 |
| Pt11–Pt7 | 2.768 | 2 | 0.398 | 1.38 | 1.38 |
| Pt22–Pt23 | 2.770 | 2 | 0.383 | 1.36 | 1.41 |
| Pt10–Pt13 | 2.777 | 1 | 0.366 | 1.39 | 1.39 |
| Pt20–Pt24 | 2.778 | 2 | 0.373 | 1.39 | 1.39 |
| Pt3–Pt6 | 2.783 | 1 | 0.372 | 1.39 | 1.39 |
| Pt2–Pt24 | 2.789 | 1 | 0.359 | 1.39 | 1.39 |
| Pt8–Pt9 | 2.789 | 2 | 0.373 | 1.39 | 1.39 |
| Pt10–Pt6 | 2.791 | 2 | 0.374 | 1.40 | 1.40 |
| Pt16–Pt5 | 2.791 | 2 | 0.373 | 1.40 | 1.40 |
| Pt14–Pt22 | 2.792 | 2 | 0.348 | 1.40 | 1.40 |
| Pt1–Pt13 | 2.795 | 1 | 0.362 | 1.40 | 1.40 |
| Pt18–Pt24 | 2.796 | 1 | 0.358 | 1.43 | 1.37 |
| Pt17–Pt9 | 2.797 | 1 | 0.358 | 1.40 | 1.40 |
| Pt12–Pt9 | 2.800 | 1 | 0.351 | 1.37 | 1.43 |
| Pt5–Pt8 | 2.803 | 2 | 0.368 | 1.40 | 1.40 |
| Pt14–Pt21 | 2.803 | 2 | 0.369 | 1.40 | 1.40 |
| Pt15–Pt21 | 2.808 | 2 | 0.361 | 1.40 | 1.40 |
| Pt11–Pt2 | 2.818 | 2 | 0.366 | 1.41 | 1.41 |
| Pt16–Pt23 | 2.821 | 2 | 0.341 | 1.41 | 1.41 |
| Pt17–Pt2 | 2.821 | 2 | 0.344 | 1.41 | 1.41 |
| Pt14–Pt23 | 2.824 | 1 | 0.339 | 1.41 | 1.41 |
| Pt17–Pt3 | 2.828 | 1 | 0.340 | 1.41 | 1.41 |
| Pt18–Pt23 | 2.837 | 2 | 0.344 | 1.42 | 1.42 |
| Pt18–Pt19 | 2.851 | 2 | 0.320 | 1.43 | 1.43 |
| Pt19–Pt20 | 2.852 | 1 | 0.329 | 1.43 | 1.43 |
| Pt16–Pt18 | 2.865 | 1 | 0.308 | 1.43 | 1.43 |
| Pt4–Pt8 | 2.871 | 2 | 0.333 | 1.44 | 1.44 |
| Pt13–Pt3 | 2.875 | 2 | 0.308 | 1.44 | 1.44 |
| Pt19–Pt23 | 2.888 | 1 | 0.302 | 1.44 | 1.44 |
| Pt16–Pt22 | 2.896 | 1 | 0.296 | 1.45 | 1.45 |
| Pt1–Pt8 | 2.897 | 1 | 0.287 | 1.45 | 1.45 |
| Pt1–Pt2 | 2.906 | 1 | 0.294 | 1.48 | 1.42 |
| Pt12–Pt3 | 2.914 | 1 | 0.288 | 1.49 | 1.43 |
| Pt1–Pt12 | 2.949 | 2 | 0.274 | 1.47 | 1.47 |
| Pt21–Pt22 | 2.963 | 1 | 0.268 | 1.48 | 1.48 |
| Pt13–Pt7 | 2.965 | 1 | 0.262 | 1.45 | 1.51 |
| Gd1–Pt4 | 2.799 | 2 | 0.306 | 1.34 | 1.46 |
| Gd2–Pt4 | 2.812 | 2 | 0.297 | 1.35 | 1.46 |
| Gd1–Pt2 | 2.845 | 1 | 0.297 | 1.37 | 1.48 |
| Gd2–Pt5 | 2.847 | 2 | 0.284 | 1.37 | 1.48 |
| Gd2–Pt16 | 2.851 | 1 | 0.293 | 1.37 | 1.48 |
| Gd2–Pt14 | 2.857 | 2 | 0.286 | 1.37 | 1.49 |
| Gd2–Pt21 | 2.860 | 1 | 0.291 | 1.37 | 1.49 |
| Gd1–Pt6 | 2.884 | 2 | 0.274 | 1.38 | 1.50 |
| Gd1–Pt9 | 2.886 | 2 | 0.271 | 1.39 | 1.50 |
| Gd2–Pt10 | 2.918 | 1 | 0.261 | 1.40 | 1.52 |
| Gd2–Pt15 | 2.919 | 2 | 0.240 | 1.40 | 1.52 |
| Gd2–Pt8 | 2.922 | 1 | 0.255 | 1.40 | 1.52 |
| Gd1–Pt8 | 2.925 | 1 | 0.248 | 1.40 | 1.52 |
| Gd1–Pt11 | 2.934 | 2 | 0.235 | 1.41 | 1.53 |
| Gd1–Pt7 | 2.946 | 1 | 0.233 | 1.41 | 1.53 |
| Gd1–Pt10 | 2.951 | 1 | 0.233 | 1.42 | 1.53 |
| Gd1–Gd1 | 3.898 | 1 | 0.114 | 1.95 | 1.95 |
| Gd2–Gd2 | 3.898 | 1 | 0.118 | 1.95 | 1.95 |

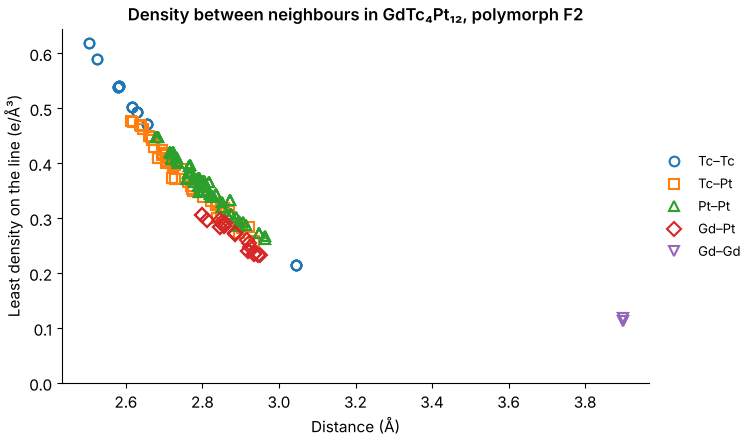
Ordering F2-31 (Pm). The least electron density on the straight line between each pair of neighbours, against their distance.

This is the density in e/Å³ along the densest contact of each pair of elements, against the share of the way from the first atom to the second.

| Share | Tc–Tc, 2.50 Å | Tc–Pt, 2.61 Å | Pt–Pt, 2.68 Å | Gd–Pt, 2.80 Å | Gd–Gd, 3.90 Å |
| --- | --- | --- | --- | --- | --- |
| 0.15 | 14 | 12.3 | 24.2 | 22.4 | 5.87 |
| 0.20 | 7.71 | 6.9 | 9.74 | 6.8 | 2.22 |
| 0.25 | 4.49 | 3.67 | 4.4 | 3.28 | 0.812 |
| 0.30 | 2.4 | 1.8 | 2.04 | 1.66 | 0.319 |
| 0.35 | 1.35 | 0.943 | 1.06 | 0.835 | 0.166 |
| 0.40 | 0.869 | 0.598 | 0.653 | 0.465 | 0.126 |
| 0.45 | 0.673 | 0.488 | 0.489 | 0.325 | 0.118 |
| 0.50 | 0.62 | 0.488 | 0.448 | 0.313 | 0.118 |
| 0.55 | 0.667 | 0.573 | 0.498 | 0.391 | 0.118 |
| 0.60 | 0.857 | 0.786 | 0.671 | 0.58 | 0.126 |
| 0.65 | 1.33 | 1.26 | 1.08 | 0.979 | 0.166 |
| 0.70 | 2.38 | 2.37 | 2.08 | 1.87 | 0.319 |
| 0.75 | 4.46 | 4.94 | 4.43 | 3.96 | 0.812 |
| 0.80 | 7.69 | 10.6 | 9.74 | 8.73 | 2.22 |
| 0.85 | 14 | 26.5 | 24.2 | 20.9 | 5.87 |

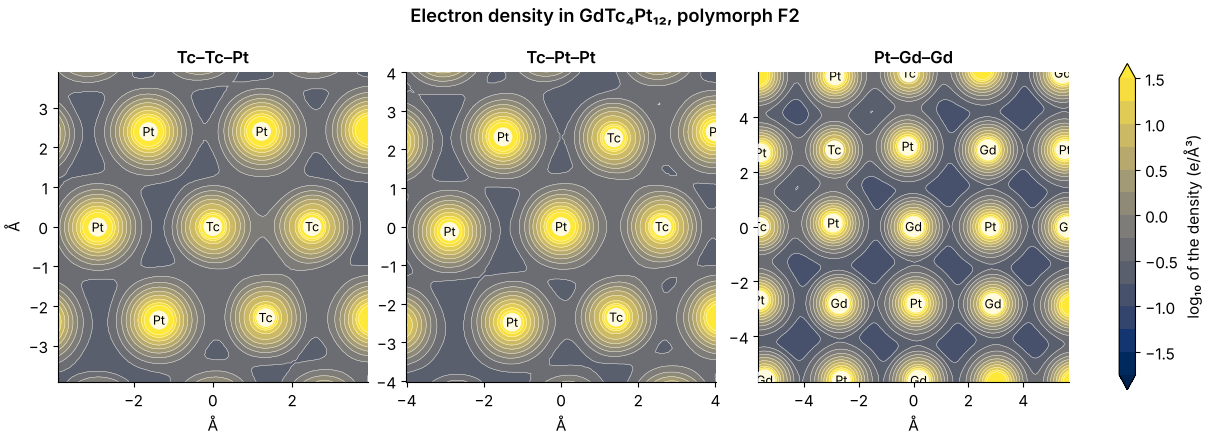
Ordering F2-31 (Pm). The density of all electrons in planes through Tc–Tc–Pt, Tc–Pt–Pt and Pt–Gd–Gd, with contours a quarter of a decade apart. Atoms within 0.35 Å of a plane are labelled.

The electron localisation function, ELF, is near 1 where electrons pair, 0.5 in a uniform gas, and near 0 between closed shells. It was found from the smooth valence orbitals, as the mean of the two spins', on a grid of 24×64×84 points, so it is only qualitative near a nucleus, and means nothing inside the cores. These are its values along the same lines.

| Share | Tc–Tc | Tc–Pt | Pt–Pt | Gd–Pt | Gd–Gd |
| --- | --- | --- | --- | --- | --- |
| 0.25 | 0.75 | 0.69 | 0.56 | 0.79 | 0.54 |
| 0.30 | 0.63 | 0.50 | 0.42 | 0.71 | 0.18 |
| 0.35 | 0.48 | 0.29 | 0.33 | 0.50 | 0.07 |
| 0.40 | 0.40 | 0.21 | 0.28 | 0.23 | 0.08 |
| 0.45 | 0.40 | 0.26 | 0.29 | 0.13 | 0.12 |
| 0.50 | 0.41 | 0.34 | 0.31 | 0.17 | 0.14 |
| 0.55 | 0.39 | 0.37 | 0.31 | 0.28 | 0.12 |
| 0.60 | 0.38 | 0.37 | 0.31 | 0.38 | 0.08 |
| 0.65 | 0.47 | 0.39 | 0.35 | 0.44 | 0.07 |
| 0.70 | 0.63 | 0.47 | 0.43 | 0.50 | 0.18 |
| 0.75 | 0.75 | 0.59 | 0.56 | 0.59 | 0.54 |

| Pair | Mean ELF where the density is least |
| --- | --- |
| Tc–Tc | 0.38 |
| Tc–Pt | 0.28 |
| Pt–Pt | 0.28 |
| Gd–Pt | 0.14 |
| Gd–Gd | 0.14 |

Its maxima above 0.6 that lie over 0.45 Å from every nucleus mark bonding pairs, lone pairs, or the closed outer shell of an anion or a cation. One this close to a heavy atom can lie inside its core. In a void with almost no density the function is unreliable. This is the highest beside each site.

| Nearest site | ELF | Fractional position | Distance (Å) | Next nearest | Its distance (Å) |
| --- | --- | --- | --- | --- | --- |
| Gd1 | 0.81 | 0.500 0.984 0.107 | 0.62 | Pt10 | 2.34 |
| Gd2 | 0.81 | 0.500 0.016 0.893 | 0.62 | Pt8 | 2.32 |
| Tc8 | 0.80 | 0.500 0.594 0.786 | 0.53 | Pt21 | 2.40 |
| Tc2 | 0.80 | 0.500 0.375 0.940 | 0.59 | Pt8 | 2.33 |
| Tc5 | 0.80 | 0.000 0.875 0.381 | 0.49 | Pt11 | 2.35 |
| Tc6 | 0.80 | 0.000 0.672 0.536 | 0.50 | Pt20 | 2.41 |
| Tc3 | 0.79 | 0.417 0.062 0.440 | 0.53 | Pt11 | 2.44 |
| Tc7 | 0.79 | 0.000 0.266 0.429 | 0.56 | Pt11 | 2.24 |
| Tc4 | 0.79 | 0.417 0.672 0.357 | 0.57 | Pt3 | 2.26 |
| Tc1 | 0.79 | 0.042 0.625 0.940 | 0.52 | Pt10 | 2.32 |

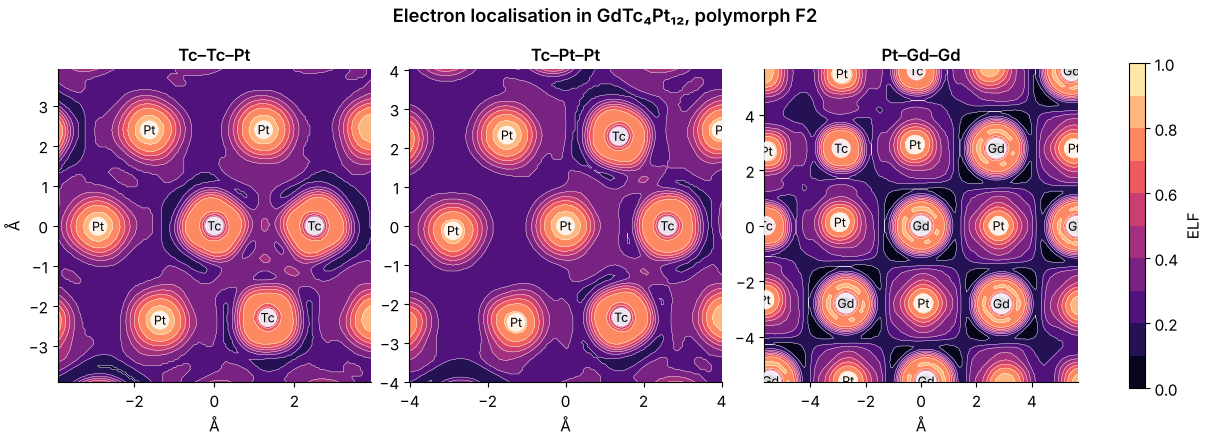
Ordering F2-31 (Pm). The electron localisation function of the valence electrons in planes through Tc–Tc–Pt, Tc–Pt–Pt and Pt–Gd–Gd. Atoms within 0.35 Å of a plane are labelled, and values inside their cores mean nothing. Any specks or ragged edges where the density is low are numerical noise.

VASP averages an electron's electrostatic energy in the smooth density over a small sphere round each nucleus. Between atoms of one element, a lower energy tends to bind the core electrons more tightly. It isn't a core level, which also feels exchange and correlation, and the true shape of the atom's own shells inside its sphere. So calculated core levels can split by more or less. These are VASP's values in eV, with the atoms in order of atomic number.

```
 average (electrostatic) potential at core
       1-100.4070       2-100.5632       3-100.5512       4-100.4979       5-100.4199
       6-100.4349       7-100.5518       8-100.4593       9 -79.6810      10 -79.5461
      11 -90.7177      12 -91.0062      13 -91.1487      14 -90.6386      15 -90.7213
      16 -90.5561      17 -91.1209      18 -90.6536      19 -90.4370      20 -90.7779
      21 -91.0830      22 -91.0618      23 -90.9017      24 -90.6163      25 -90.9352
      26 -90.6754      27 -91.1325      28 -91.1470      29 -91.2856      30 -91.0462
      31 -90.8007      32 -91.3267      33 -91.2550      34 -91.0558
```

| Site | Energy at the core (eV) | Below the element's mean (eV) | Madelung potential of the Bader charges (V) |
| --- | --- | --- | --- |
| Gd1 | -79.681 | +0.07 | -11.82 |
| Gd2 | -79.546 | -0.07 | -11.54 |
| Tc1 | -100.407 | -0.08 | -2.83 |
| Tc2 | -100.563 | +0.08 | -3.91 |
| Tc3 | -100.551 | +0.07 | -3.37 |
| Tc4 | -100.498 | +0.01 | -2.40 |
| Tc5 | -100.420 | -0.07 | -1.60 |
| Tc6 | -100.435 | -0.05 | -3.25 |
| Tc7 | -100.552 | +0.07 | -5.08 |
| Tc8 | -100.459 | -0.03 | -3.73 |
| Pt1 | -90.718 | -0.20 | -2.81 |
| Pt2 | -91.006 | +0.09 | +2.90 |
| Pt3 | -91.149 | +0.23 | -0.21 |
| Pt4 | -90.639 | -0.28 | +6.40 |
| Pt5 | -90.721 | -0.20 | +3.03 |
| Pt6 | -90.556 | -0.36 | +2.56 |
| Pt7 | -91.121 | +0.20 | +3.95 |
| Pt8 | -90.654 | -0.27 | +1.03 |
| Pt9 | -90.437 | -0.48 | +0.67 |
| Pt10 | -90.778 | -0.14 | +4.65 |
| Pt11 | -91.083 | +0.16 | +6.56 |
| Pt12 | -91.062 | +0.14 | -0.76 |
| Pt13 | -90.902 | -0.02 | -0.46 |
| Pt14 | -90.616 | -0.30 | +2.71 |
| Pt15 | -90.935 | +0.01 | +5.02 |
| Pt16 | -90.675 | -0.25 | -0.10 |
| Pt17 | -91.132 | +0.21 | +1.09 |
| Pt18 | -91.147 | +0.23 | +1.60 |
| Pt19 | -91.286 | +0.36 | +2.78 |
| Pt20 | -91.046 | +0.13 | +0.84 |
| Pt21 | -90.801 | -0.12 | +2.33 |
| Pt22 | -91.327 | +0.41 | +4.71 |
| Pt23 | -91.255 | +0.33 | +1.89 |
| Pt24 | -91.056 | +0.13 | +2.39 |

The Madelung potentials are Ewald sums over point charges at the other nuclei. A higher one binds electrons more tightly, but it leaves out the atom's own charge and the shapes of its neighbours, so it need not follow small shifts. Their energy, E = ½ Σ qV, is -1.15 eV per atom with the Bader charges.

### Means over the orderings

The weights are scaled to add to one: 0.516 and 0.484. The spread is the weighted standard deviation.

| Element | Bader charge (e) | Spread between orderings (e) | Volume (Å³) |
| --- | --- | --- | --- |
| Gd | +1.611 | 0.000 | 13.37 |
| Tc | +0.640 | 0.002 | 12.83 |
| Pt | -0.348 | 0.001 | 16.43 |

| Pair | Distance (Å) | Least density (e/Å³) | Orderings that have it |
| --- | --- | --- | --- |
| Tc–Tc | 2.644 | 0.492 | F2-1 (Pm) and F2-31 (Pm) |
| Pt–Pt | 2.794 | 0.367 | F2-1 (Pm) and F2-31 (Pm) |
| Tc–Pt | 2.768 | 0.367 | F2-1 (Pm) and F2-31 (Pm) |
| Gd–Pt | 2.878 | 0.271 | F2-1 (Pm) and F2-31 (Pm) |
| Gd–Gd | 3.897 | 0.116 | F2-1 (Pm) and F2-31 (Pm) |

## Thermal expansion and heat capacity of polymorph F2

The phonons here are calculated in the learned interatomic potential that was used for the structure search.

A harmonic crystal doesn't expand. A real one does because its frequencies change with strain, so that straining it can lower the phonons' free energy at the cost of some elastic energy. Two routes are taken. The first expands to first order about the static structure, which gives every direction. The second finds the least of the free energy over several volumes, which also gives the bulk modulus against temperature, but it keeps the static shape of the cell at each volume. Neither includes the change of frequency that the phonons' own amplitudes bring.

Polymorph F2 is an ensemble of orderings. The values are for ordering F2-1 (Pm, 34 atoms) and ordering F2-31 (Pm, 34 atoms), which stand for 51% and 48% of its weight at 300 K, each for itself and for any uncalculated orderings that are assigned to it. Its values are their averages with those weights, scaled to add up to one, at every temperature, and a spread is their weighted standard deviation. Each is a periodic ordering, so disorder within a crystal isn't included.

### Ordering F2-1

The ordering (Pm, 34 atoms) was taken from DFT and relaxed again in the learned potential, since phonons need a structure at rest in the forces that are used. Its volume went from 15.396 to 15.351 Å³ per atom, a change of −0.3%, and the furthest that an atom moved within the cell was 0.034 Å. The conventional cell is then a = 10.116, b = 3.903 and c = 14.018 Å, with α = 90.0°, β = 109.4° and γ = 90.0°.

The force constants come from moving each of the 34 atoms of the primitive cell by ±0.02 Å along three axes, in a supercell of 2686 atoms whose shortest repeat is 36.6 Å. On a mesh of 16×6×4 wave vectors, which avoids Γ, the frequencies reach 7.40 THz and average 4.17 THz. The lowest is 0.30 THz, so none is imaginary.

The mesh's modes are spread as follows, per atom of the crystal. Each mode is divided among the elements by their shares of its kinetic energy.

| Frequency (THz) | All | Tc | Gd | Pt |
| --- | --- | --- | --- | --- |
| 0.25 to 0.49 | 0.0012 | 0.0002 | 0.0001 | 0.0010 |
| 0.49 to 0.74 | 0.0037 | 0.0005 | 0.0002 | 0.0030 |
| 0.74 to 0.99 | 0.0049 | 0.0006 | 0.0003 | 0.0040 |
| 0.99 to 1.23 | 0.0110 | 0.0013 | 0.0006 | 0.0091 |
| 1.23 to 1.48 | 0.0172 | 0.0018 | 0.0009 | 0.0144 |
| 1.48 to 1.73 | 0.0276 | 0.0026 | 0.0015 | 0.0234 |
| 1.73 to 1.97 | 0.0542 | 0.0035 | 0.0043 | 0.0465 |
| 1.97 to 2.22 | 0.0746 | 0.0039 | 0.0039 | 0.0668 |
| 2.22 to 2.47 | 0.1098 | 0.0048 | 0.0051 | 0.0999 |
| 2.47 to 2.71 | 0.1544 | 0.0064 | 0.0067 | 0.1413 |
| 2.71 to 2.96 | 0.1838 | 0.0079 | 0.0071 | 0.1688 |
| 2.96 to 3.21 | 0.2151 | 0.0089 | 0.0078 | 0.1984 |
| 3.21 to 3.46 | 0.2060 | 0.0094 | 0.0062 | 0.1904 |
| 3.46 to 3.70 | 0.1837 | 0.0092 | 0.0050 | 0.1694 |
| 3.70 to 3.95 | 0.1711 | 0.0118 | 0.0040 | 0.1552 |
| 3.95 to 4.20 | 0.1601 | 0.0175 | 0.0040 | 0.1386 |
| 4.20 to 4.44 | 0.1596 | 0.0298 | 0.0040 | 0.1259 |
| 4.44 to 4.69 | 0.1455 | 0.0309 | 0.0062 | 0.1084 |
| 4.69 to 4.94 | 0.1638 | 0.0551 | 0.0098 | 0.0989 |
| 4.94 to 5.18 | 0.1599 | 0.0434 | 0.0172 | 0.0993 |
| 5.18 to 5.43 | 0.1766 | 0.0437 | 0.0388 | 0.0942 |
| 5.43 to 5.68 | 0.1441 | 0.0434 | 0.0367 | 0.0641 |
| 5.68 to 5.92 | 0.1224 | 0.0768 | 0.0052 | 0.0404 |
| 5.92 to 6.17 | 0.0980 | 0.0769 | 0.0005 | 0.0206 |
| 6.17 to 6.42 | 0.0720 | 0.0597 | 0.0001 | 0.0122 |
| 6.42 to 6.66 | 0.0637 | 0.0546 | 0.0001 | 0.0090 |
| 6.66 to 6.91 | 0.0754 | 0.0636 | 0.0001 | 0.0117 |
| 6.91 to 7.16 | 0.0110 | 0.0096 | 0.0000 | 0.0014 |
| 7.16 to 7.40 | 0.0294 | 0.0282 | 0.0000 | 0.0012 |

#### Heat capacity and entropy

With x = hν/kT, a mode adds k·x²eˣ/(eˣ − 1)² to the heat capacity, k[x/(eˣ − 1) − ln(1 − e⁻ˣ)] to the entropy, and hν/2 + kT ln(1 − e⁻ˣ) to the free energy. These are averaged over the mesh, and given per atom. The mean square frequency is 19.25 THz², which corresponds to a Debye temperature of (h/k)·√(5⟨ν²⟩/3) = 272 K.

| T (K) | Free energy (meV) | Energy (meV) | Entropy (k) | Cv (k) | Cv (J/(g K)) |
| --- | --- | --- | --- | --- | --- |
| 0 | 25.85 | 25.85 | 0.0000 | 0.0000 | 0.0000 |
| 30 | 25.78 | 26.08 | 0.1172 | 0.3641 | 0.0178 |
| 40 | 25.62 | 26.54 | 0.2677 | 0.7044 | 0.0345 |
| 50 | 25.30 | 27.30 | 0.4623 | 1.0489 | 0.0513 |
| 75 | 23.71 | 30.35 | 1.0268 | 1.7328 | 0.0848 |
| 100 | 20.89 | 34.57 | 1.5881 | 2.1538 | 0.1053 |
| 125 | 16.90 | 39.51 | 2.0983 | 2.4076 | 0.1178 |
| 150 | 11.88 | 44.88 | 2.5524 | 2.5667 | 0.1255 |
| 200 | −0.82 | 56.36 | 3.3180 | 2.7427 | 0.1341 |
| 250 | −16.50 | 68.39 | 3.9405 | 2.8310 | 0.1385 |
| 300 | −34.63 | 80.70 | 4.4615 | 2.8809 | 0.1409 |
| 350 | −54.84 | 93.19 | 4.9081 | 2.9117 | 0.1424 |
| 400 | −76.85 | 105.78 | 5.2983 | 2.9320 | 0.1434 |
| 450 | −100.44 | 118.45 | 5.6445 | 2.9461 | 0.1441 |
| 500 | −125.44 | 131.16 | 5.9555 | 2.9562 | 0.1446 |
| 600 | −179.16 | 156.70 | 6.4957 | 2.9695 | 0.1452 |
| 700 | −237.16 | 182.33 | 6.9541 | 2.9775 | 0.1456 |
| 800 | −298.84 | 208.01 | 7.3521 | 2.9828 | 0.1459 |
| 900 | −363.73 | 233.73 | 7.7036 | 2.9864 | 0.1461 |
| 1000 | −431.50 | 259.47 | 8.0184 | 2.9890 | 0.1462 |

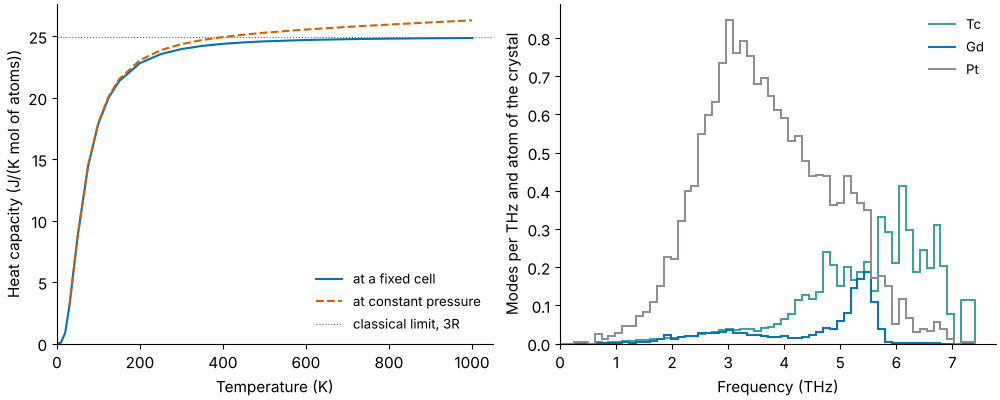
The lattice's heat capacity in ordering F2-1 (left), and the density of the phonons from which it comes, divided among the elements by their shares of each mode's kinetic energy (right).

#### Stiffness

The cell was strained by ±0.6% in each of the six Voigt directions, with shears as engineering strains, and its atoms were relaxed each time. x, y and z are the Cartesian axes in which the conventional cell's unit vectors are a = (−1.000, 0.000, 0.000), b = (0.000, 1.000, 0.000), c = (0.333, 0.000, −0.943). Stresses are in GPa, and positive in tension.

| Strain | xx | yy | zz | yz | xz | xy | Energy (meV/atom) | Largest shift (Å) |
| --- | --- | --- | --- | --- | --- | --- | --- | --- |
| +xx | 2.094 | 1.156 | 1.050 | 0.000 | −0.049 | 0.000 | 0.608 | 0.008 |
| −xx | −2.198 | −1.212 | −1.102 | 0.000 | 0.068 | 0.000 | 0.628 | 0.007 |
| +yy | 1.156 | 2.216 | 1.159 | 0.000 | −0.003 | 0.000 | 0.643 | 0.004 |
| −yy | −1.213 | −2.303 | −1.215 | 0.000 | 0.003 | 0.000 | 0.659 | 0.004 |
| +zz | 1.049 | 1.159 | 2.110 | 0.000 | 0.045 | 0.000 | 0.613 | 0.007 |
| −zz | −1.102 | −1.215 | −2.216 | 0.000 | −0.069 | 0.000 | 0.633 | 0.006 |
| +yz | 0.000 | −0.019 | −0.019 | 0.851 | 0.003 | 0.008 | 0.246 | 0.006 |
| −yz | 0.000 | −0.019 | −0.019 | −0.851 | 0.003 | −0.008 | 0.246 | 0.006 |
| +xz | −0.075 | −0.004 | 0.041 | 0.000 | 0.671 | 0.000 | 0.194 | 0.006 |
| −xz | 0.042 | 0.002 | −0.073 | 0.000 | −0.671 | 0.000 | 0.194 | 0.006 |
| +xy | −0.019 | −0.019 | 0.000 | 0.008 | −0.004 | 0.855 | 0.247 | 0.005 |
| −xy | −0.019 | −0.019 | 0.000 | −0.008 | −0.004 | −0.855 | 0.247 | 0.005 |

Each column of the stiffness is the difference between two such stresses over 0.012. So C₁₁ = (2.094 − (−2.198))/0.012 = 357.6 GPa. Making the matrix symmetric and giving it the relaxed structure's symmetry changes no entry by more than 0.1 GPa.

| C (GPa) | xx | yy | zz | yz | xz | xy |
| --- | --- | --- | --- | --- | --- | --- |
| xx | 357.6 | 197.4 | 179.3 | 0.0 | −9.7 | 0.0 |
| yy | 197.4 | 376.5 | 197.9 | 0.0 | −0.5 | 0.0 |
| zz | 179.3 | 197.9 | 360.6 | 0.0 | 9.5 | 0.0 |
| yz | 0.0 | 0.0 | 0.0 | 141.8 | 0.0 | 1.4 |
| xz | −9.7 | −0.5 | 9.5 | 0.0 | 111.8 | 0.0 |
| xy | 0.0 | 0.0 | 0.0 | 1.4 | 0.0 | 142.4 |

Its least eigenvalue is 109.2 GPa, so it resists every strain. Its inverse is the compliance S, and one over the sum of S's upper left nine entries is the static bulk modulus under even pressure, 248.7 GPa.

#### Grüneisen parameters

The force constants were calculated again in each of the twelve strained cells. A mode with eigenvector e and angular frequency ω then has γᵢ = −⟨e|∂D/∂εᵢ|e⟩/(2ω²) = −∂ln ω/∂εᵢ, where D is the dynamical matrix, and its volume parameter is the mean of γ along x, y and z. The optical modes at Γ are these. Each tensor is given the relaxed structure's symmetry, since a supercell can have less. Modes within 0.005 THz share their mean.

| Mode | THz | Mostly | γ xx | γ yy | γ zz | γ volume |
| --- | --- | --- | --- | --- | --- | --- |
| 4 | 1.62 | Pt 83% | 4.07 | 0.28 | 4.22 | 2.86 |
| 5 | 1.78 | Pt 82% | 0.17 | 4.10 | 4.40 | 2.89 |
| 6 | 1.81 | Pt 90% | 3.98 | 0.01 | 3.34 | 2.44 |
| 7 | 2.07 | Pt 93% | −0.06 | 3.40 | 3.19 | 2.17 |
| 8 | 2.08 | Pt 92% | 2.78 | 1.27 | 3.65 | 2.57 |
| 9 | 2.17 | Pt 92% | 3.28 | 1.13 | 3.47 | 2.63 |
| 10 | 2.23 | Pt 83% | 3.11 | 1.33 | 3.07 | 2.50 |
| 11 | 2.30 | Pt 81% | 3.03 | 1.36 | 2.69 | 2.36 |
| 12 | 2.41 | Pt 86% | 4.16 | 4.25 | 0.62 | 3.01 |
| 13 | 2.49 | Pt 97% | 3.49 | 3.92 | 0.43 | 2.61 |
| 14 | 2.58 | Pt 94% | 2.71 | 3.80 | 1.41 | 2.64 |
| 15 | 2.62 | Pt 90% | 2.73 | 2.11 | 3.52 | 2.79 |
| 16 | 2.67 | Pt 90% | 2.64 | 2.45 | 2.38 | 2.49 |
| 17 | 2.69 | Pt 80% | 2.56 | 3.52 | 1.33 | 2.47 |
| 18 | 2.71 | Pt 94% | 2.48 | 2.17 | 2.62 | 2.42 |
| 19 | 2.82 | Pt 91% | 2.50 | 1.49 | 3.83 | 2.61 |
| 20 | 2.85 | Pt 94% | 2.62 | 1.87 | 4.20 | 2.90 |
| 21 | 2.89 | Pt 89% | 3.76 | 1.72 | 2.11 | 2.53 |
| 22 | 2.94 | Pt 94% | 3.31 | 1.89 | 2.54 | 2.58 |
| 23 | 2.96 | Pt 94% | 1.10 | 4.20 | 3.46 | 2.92 |
| 24 | 3.06 | Pt 94% | 2.75 | 1.70 | 3.62 | 2.69 |
| 25 | 3.07 | Pt 92% | 3.70 | 1.46 | 3.46 | 2.87 |
| 26 | 3.17 | Pt 93% | 1.80 | 2.20 | 3.13 | 2.38 |
| 27 | 3.19 | Pt 94% | 2.91 | 3.93 | 1.30 | 2.71 |
| 28 | 3.20 | Pt 90% | 2.70 | 1.72 | 3.15 | 2.52 |
| 29 | 3.25 | Pt 95% | 3.06 | 2.24 | 2.34 | 2.54 |
| 30 | 3.26 | Pt 96% | 1.42 | 3.90 | 2.94 | 2.75 |
| 31 | 3.29 | Pt 94% | 3.13 | 1.80 | 2.98 | 2.63 |
| 32 | 3.30 | Pt 91% | 1.13 | 3.79 | 2.83 | 2.59 |
| 33 | 3.37 | Pt 97% | 2.52 | 1.87 | 3.16 | 2.52 |
| 34 | 3.43 | Pt 95% | 1.53 | 3.62 | 2.58 | 2.58 |
| 35 | 3.46 | Pt 95% | 1.81 | 2.39 | 2.97 | 2.39 |
| 36 | 3.53 | Pt 94% | 2.42 | 1.80 | 3.24 | 2.49 |
| 37 | 3.57 | Pt 90% | 2.45 | 3.83 | 1.71 | 2.66 |
| 38 | 3.59 | Pt 93% | 3.09 | 2.34 | 1.88 | 2.44 |
| 39 | 3.60 | Pt 97% | 3.45 | 1.95 | 1.87 | 2.42 |
| 40 | 3.64 | Pt 93% | 3.18 | 1.87 | 2.26 | 2.44 |
| 41 | 3.66 | Pt 85% | 2.71 | 3.57 | 1.25 | 2.51 |
| 42 | 3.72 | Pt 93% | 2.94 | 1.74 | 1.79 | 2.15 |
| 43 | 3.76 | Pt 92% | 2.94 | 4.01 | 1.08 | 2.68 |
| 44 | 3.77 | Pt 92% | 2.76 | 1.85 | 2.52 | 2.38 |
| 45 | 3.79 | Pt 94% | 2.69 | 2.27 | 2.25 | 2.41 |
| 46 | 3.86 | Pt 93% | 2.86 | 1.92 | 2.29 | 2.36 |
| 47 | 3.89 | Pt 96% | 2.92 | 2.10 | 2.63 | 2.55 |
| 48 | 3.97 | Pt 84% | 2.49 | 3.72 | 1.41 | 2.54 |
| 49 | 4.03 | Pt 88% | 1.04 | 3.62 | 3.01 | 2.56 |
| 50 | 4.06 | Pt 92% | 2.47 | 1.90 | 2.93 | 2.44 |
| 51 | 4.10 | Pt 88% | 2.07 | 2.21 | 2.95 | 2.41 |
| 52 | 4.16 | Pt 73% | 1.30 | 3.84 | 2.03 | 2.39 |
| 53 | 4.17 | Pt 77% | 1.99 | 2.17 | 2.39 | 2.18 |
| 54 | 4.20 | Pt 78% | 2.56 | 2.74 | 1.94 | 2.41 |
| 55 | 4.21 | Pt 81% | 2.56 | 2.74 | 1.94 | 2.41 |
| 56 | 4.27 | Pt 81% | 1.95 | 2.04 | 3.07 | 2.35 |
| 57 | 4.37 | Pt 79% | 2.51 | 1.98 | 2.29 | 2.26 |
| 58 | 4.40 | Pt 85% | 2.85 | 2.13 | 2.04 | 2.34 |
| 59 | 4.40 | Pt 84% | 2.05 | 3.69 | 2.09 | 2.61 |
| 60 | 4.48 | Pt 79% | 2.52 | 1.80 | 2.90 | 2.41 |
| 61 | 4.51 | Pt 74% | 2.21 | 1.98 | 2.60 | 2.26 |
| 62 | 4.55 | Pt 67% | 2.02 | 3.72 | 1.23 | 2.32 |
| 63 | 4.57 | Pt 83% | 2.46 | 1.85 | 2.22 | 2.17 |
| 64 | 4.61 | Pt 88% | 2.06 | 3.47 | 1.44 | 2.32 |
| 65 | 4.69 | Pt 80% | 2.49 | 2.01 | 2.53 | 2.34 |
| 66 | 4.70 | Pt 47% | 2.30 | 2.87 | 1.82 | 2.33 |
| 67 | 4.76 | Pt 49% | 1.77 | 3.13 | 2.56 | 2.49 |
| 68 | 4.76 | Pt 57% | 1.77 | 3.13 | 2.56 | 2.49 |
| 69 | 4.82 | Pt 71% | 2.53 | 2.12 | 2.13 | 2.26 |
| 70 | 4.87 | Pt 79% | 2.62 | 2.65 | 1.26 | 2.18 |
| 71 | 4.89 | Pt 52% | 1.46 | 3.64 | 2.03 | 2.38 |
| 72 | 4.99 | Pt 63% | 1.83 | 3.17 | 1.86 | 2.29 |
| 73 | 5.02 | Pt 78% | 2.13 | 1.92 | 2.72 | 2.26 |
| 74 | 5.07 | Pt 54% | 1.08 | 3.59 | 2.03 | 2.24 |
| 75 | 5.11 | Pt 76% | 2.41 | 2.02 | 2.24 | 2.22 |
| 76 | 5.12 | Pt 63% | 2.11 | 3.35 | 1.83 | 2.43 |
| 77 | 5.21 | Pt 75% | 2.44 | 2.28 | 1.81 | 2.18 |
| 78 | 5.26 | Pt 53% | 2.83 | 2.05 | 1.97 | 2.28 |
| 79 | 5.33 | Pt 84% | 2.31 | 2.27 | 1.94 | 2.18 |
| 80 | 5.33 | Tc 51% | 1.37 | 3.52 | 1.81 | 2.24 |
| 81 | 5.41 | Pt 65% | 1.80 | 3.02 | 2.14 | 2.32 |
| 82 | 5.43 | Gd 44% | 2.50 | 1.69 | 2.30 | 2.17 |
| 83 | 5.45 | Pt 52% | 2.23 | 2.05 | 2.30 | 2.19 |
| 84 | 5.46 | Tc 75% | 1.72 | 4.07 | 0.82 | 2.20 |
| 85 | 5.55 | Gd 49% | 1.92 | 2.00 | 2.80 | 2.24 |
| 86 | 5.67 | Tc 69% | 2.01 | 1.56 | 2.51 | 2.03 |
| 87 | 5.75 | Tc 75% | 2.26 | 1.45 | 2.32 | 2.01 |
| 88 | 5.77 | Tc 67% | 2.23 | 1.30 | 2.30 | 1.94 |
| 89 | 5.81 | Tc 68% | 1.99 | 1.29 | 2.84 | 2.04 |
| 90 | 5.84 | Tc 88% | 0.81 | 4.07 | 1.64 | 2.17 |
| 91 | 5.90 | Tc 94% | 0.86 | 4.12 | 1.27 | 2.08 |
| 92 | 5.94 | Tc 73% | 1.85 | 1.21 | 2.60 | 1.88 |
| 93 | 6.04 | Tc 85% | 1.14 | 3.94 | 1.65 | 2.24 |
| 94 | 6.07 | Tc 79% | 2.34 | 1.46 | 2.06 | 1.95 |
| 95 | 6.09 | Tc 79% | 2.40 | 1.50 | 1.96 | 1.96 |
| 96 | 6.29 | Tc 88% | 1.19 | 1.70 | 2.31 | 1.73 |
| 97 | 6.41 | Tc 88% | 2.03 | 1.58 | 1.86 | 1.82 |
| 98 | 6.53 | Tc 90% | 1.54 | 1.44 | 2.03 | 1.67 |
| 99 | 6.65 | Tc 85% | 1.58 | 1.47 | 1.73 | 1.59 |
| 100 | 6.86 | Tc 81% | 1.87 | 1.35 | 1.86 | 1.69 |
| 101 | 6.91 | Tc 88% | 1.19 | 1.63 | 1.66 | 1.50 |
| 102 | 7.41 | Tc 95% | 1.72 | 1.48 | 1.36 | 1.52 |

Over the whole mesh, with the branches numbered by frequency at each wave vector:

| Branch | Range (THz) | Mean γ | Its standard deviation | Heat capacity at 300 K (k) | Mostly |
| --- | --- | --- | --- | --- | --- |
| 1 | 0.30 to 1.96 | 2.55 | 0.55 | 0.995 | Pt 82% |
| 2 | 0.32 to 2.22 | 2.48 | 0.28 | 0.994 | Pt 85% |
| 3 | 0.63 to 2.31 | 2.44 | 0.25 | 0.993 | Pt 87% |
| 4 | 1.19 to 2.39 | 2.53 | 0.19 | 0.992 | Pt 88% |
| 5 | 1.35 to 2.40 | 2.53 | 0.20 | 0.991 | Pt 90% |
| 6 | 1.53 to 2.44 | 2.55 | 0.18 | 0.991 | Pt 90% |
| 7 | 1.79 to 2.47 | 2.52 | 0.17 | 0.990 | Pt 90% |
| 8 | 1.84 to 2.51 | 2.53 | 0.13 | 0.989 | Pt 90% |
| 9 | 1.92 to 2.56 | 2.52 | 0.16 | 0.989 | Pt 90% |
| 10 | 2.03 to 2.60 | 2.52 | 0.12 | 0.988 | Pt 91% |
| 11 | 2.09 to 2.62 | 2.53 | 0.13 | 0.987 | Pt 91% |
| 12 | 2.34 to 2.66 | 2.57 | 0.13 | 0.987 | Pt 91% |
| 13 | 2.40 to 2.67 | 2.59 | 0.15 | 0.986 | Pt 91% |
| 14 | 2.47 to 2.72 | 2.57 | 0.13 | 0.986 | Pt 91% |
| 15 | 2.49 to 2.75 | 2.56 | 0.12 | 0.985 | Pt 91% |
| 16 | 2.57 to 2.80 | 2.57 | 0.14 | 0.985 | Pt 92% |
| 17 | 2.60 to 2.82 | 2.55 | 0.14 | 0.984 | Pt 91% |
| 18 | 2.67 to 2.86 | 2.54 | 0.15 | 0.984 | Pt 91% |
| 19 | 2.70 to 2.89 | 2.54 | 0.15 | 0.983 | Pt 91% |
| 20 | 2.80 to 2.92 | 2.54 | 0.17 | 0.983 | Pt 92% |
| 21 | 2.84 to 2.95 | 2.51 | 0.16 | 0.982 | Pt 92% |
| 22 | 2.89 to 2.99 | 2.50 | 0.16 | 0.982 | Pt 92% |
| 23 | 2.92 to 3.03 | 2.50 | 0.17 | 0.981 | Pt 92% |
| 24 | 2.96 to 3.06 | 2.50 | 0.14 | 0.981 | Pt 92% |
| 25 | 2.99 to 3.10 | 2.51 | 0.15 | 0.980 | Pt 92% |
| 26 | 3.04 to 3.16 | 2.48 | 0.13 | 0.980 | Pt 92% |
| 27 | 3.06 to 3.19 | 2.46 | 0.12 | 0.980 | Pt 92% |
| 28 | 3.09 to 3.22 | 2.44 | 0.12 | 0.979 | Pt 92% |
| 29 | 3.13 to 3.25 | 2.43 | 0.12 | 0.979 | Pt 93% |
| 30 | 3.16 to 3.30 | 2.41 | 0.10 | 0.978 | Pt 93% |
| 31 | 3.19 to 3.32 | 2.42 | 0.12 | 0.978 | Pt 92% |
| 32 | 3.22 to 3.37 | 2.42 | 0.13 | 0.977 | Pt 93% |
| 33 | 3.25 to 3.41 | 2.41 | 0.12 | 0.977 | Pt 93% |
| 34 | 3.28 to 3.48 | 2.41 | 0.12 | 0.976 | Pt 92% |
| 35 | 3.32 to 3.51 | 2.41 | 0.13 | 0.976 | Pt 92% |
| 36 | 3.35 to 3.55 | 2.41 | 0.13 | 0.975 | Pt 93% |
| 37 | 3.38 to 3.57 | 2.39 | 0.12 | 0.975 | Pt 93% |
| 38 | 3.41 to 3.60 | 2.39 | 0.12 | 0.974 | Pt 93% |
| 39 | 3.44 to 3.64 | 2.37 | 0.11 | 0.974 | Pt 92% |
| 40 | 3.48 to 3.68 | 2.36 | 0.13 | 0.973 | Pt 92% |
| 41 | 3.52 to 3.70 | 2.36 | 0.11 | 0.972 | Pt 92% |
| 42 | 3.58 to 3.72 | 2.37 | 0.11 | 0.972 | Pt 92% |
| 43 | 3.63 to 3.78 | 2.34 | 0.11 | 0.971 | Pt 92% |
| 44 | 3.69 to 3.84 | 2.35 | 0.09 | 0.970 | Pt 92% |
| 45 | 3.71 to 3.88 | 2.34 | 0.10 | 0.970 | Pt 91% |
| 46 | 3.73 to 3.90 | 2.32 | 0.09 | 0.969 | Pt 91% |
| 47 | 3.79 to 3.94 | 2.35 | 0.11 | 0.969 | Pt 90% |
| 48 | 3.83 to 4.00 | 2.34 | 0.10 | 0.968 | Pt 89% |
| 49 | 3.88 to 4.05 | 2.35 | 0.08 | 0.967 | Pt 90% |
| 50 | 3.93 to 4.08 | 2.30 | 0.10 | 0.966 | Pt 88% |
| 51 | 3.98 to 4.12 | 2.30 | 0.10 | 0.966 | Pt 87% |
| 52 | 4.00 to 4.18 | 2.31 | 0.08 | 0.965 | Pt 86% |
| 53 | 4.04 to 4.21 | 2.31 | 0.08 | 0.964 | Pt 85% |
| 54 | 4.08 to 4.25 | 2.33 | 0.07 | 0.963 | Pt 83% |
| 55 | 4.15 to 4.27 | 2.31 | 0.06 | 0.963 | Pt 81% |
| 56 | 4.20 to 4.31 | 2.32 | 0.05 | 0.962 | Pt 81% |
| 57 | 4.26 to 4.38 | 2.30 | 0.09 | 0.961 | Pt 80% |
| 58 | 4.29 to 4.41 | 2.31 | 0.07 | 0.960 | Pt 75% |
| 59 | 4.38 to 4.45 | 2.30 | 0.08 | 0.959 | Pt 76% |
| 60 | 4.41 to 4.49 | 2.31 | 0.06 | 0.959 | Pt 77% |
| 61 | 4.46 to 4.55 | 2.30 | 0.06 | 0.958 | Pt 75% |
| 62 | 4.52 to 4.60 | 2.33 | 0.06 | 0.957 | Pt 77% |
| 63 | 4.57 to 4.66 | 2.29 | 0.07 | 0.956 | Pt 73% |
| 64 | 4.61 to 4.70 | 2.30 | 0.06 | 0.955 | Pt 70% |
| 65 | 4.65 to 4.77 | 2.29 | 0.08 | 0.954 | Pt 65% |
| 66 | 4.71 to 4.85 | 2.31 | 0.07 | 0.953 | Pt 60% |
| 67 | 4.74 to 4.87 | 2.32 | 0.05 | 0.952 | Pt 62% |
| 68 | 4.78 to 4.94 | 2.31 | 0.06 | 0.951 | Pt 54% |
| 69 | 4.81 to 5.03 | 2.31 | 0.06 | 0.951 | Pt 60% |
| 70 | 4.84 to 5.06 | 2.33 | 0.07 | 0.950 | Pt 61% |
| 71 | 4.89 to 5.08 | 2.28 | 0.07 | 0.949 | Pt 61% |
| 72 | 4.92 to 5.13 | 2.25 | 0.08 | 0.948 | Pt 60% |
| 73 | 4.99 to 5.16 | 2.25 | 0.06 | 0.947 | Pt 66% |
| 74 | 5.02 to 5.21 | 2.28 | 0.05 | 0.946 | Pt 64% |
| 75 | 5.06 to 5.23 | 2.30 | 0.05 | 0.945 | Pt 64% |
| 76 | 5.12 to 5.27 | 2.29 | 0.06 | 0.944 | Pt 53% |
| 77 | 5.18 to 5.31 | 2.29 | 0.06 | 0.943 | Pt 59% |
| 78 | 5.24 to 5.34 | 2.24 | 0.07 | 0.942 | Pt 56% |
| 79 | 5.27 to 5.40 | 2.25 | 0.06 | 0.942 | Pt 50% |
| 80 | 5.33 to 5.42 | 2.28 | 0.05 | 0.941 | Pt 52% |
| 81 | 5.36 to 5.45 | 2.27 | 0.05 | 0.940 | Pt 50% |
| 82 | 5.41 to 5.48 | 2.24 | 0.05 | 0.939 | Pt 46% |
| 83 | 5.45 to 5.51 | 2.26 | 0.07 | 0.939 | Pt 45% |
| 84 | 5.46 to 5.57 | 2.28 | 0.06 | 0.938 | Pt 47% |
| 85 | 5.52 to 5.64 | 2.25 | 0.07 | 0.936 | Pt 44% |
| 86 | 5.61 to 5.70 | 2.16 | 0.10 | 0.935 | Tc 44% |
| 87 | 5.67 to 5.75 | 2.17 | 0.10 | 0.933 | Tc 52% |
| 88 | 5.75 to 5.79 | 2.06 | 0.05 | 0.932 | Tc 67% |
| 89 | 5.77 to 5.83 | 2.08 | 0.04 | 0.931 | Tc 64% |
| 90 | 5.81 to 5.88 | 2.09 | 0.03 | 0.930 | Tc 66% |
| 91 | 5.88 to 6.08 | 2.09 | 0.04 | 0.926 | Tc 77% |
| 92 | 5.97 to 6.11 | 2.11 | 0.07 | 0.925 | Tc 77% |
| 93 | 6.00 to 6.20 | 2.14 | 0.03 | 0.924 | Tc 79% |
| 94 | 6.05 to 6.22 | 2.07 | 0.09 | 0.923 | Tc 80% |
| 95 | 6.08 to 6.32 | 1.97 | 0.03 | 0.921 | Tc 84% |
| 96 | 6.27 to 6.43 | 1.92 | 0.11 | 0.918 | Tc 84% |
| 97 | 6.39 to 6.62 | 1.84 | 0.04 | 0.914 | Tc 85% |
| 98 | 6.50 to 6.69 | 1.79 | 0.12 | 0.912 | Tc 87% |
| 99 | 6.63 to 6.72 | 1.67 | 0.07 | 0.910 | Tc 86% |
| 100 | 6.73 to 6.86 | 1.78 | 0.11 | 0.907 | Tc 83% |
| 101 | 6.85 to 6.95 | 1.60 | 0.10 | 0.904 | Tc 87% |
| 102 | 7.19 to 7.40 | 1.56 | 0.03 | 0.894 | Tc 96% |

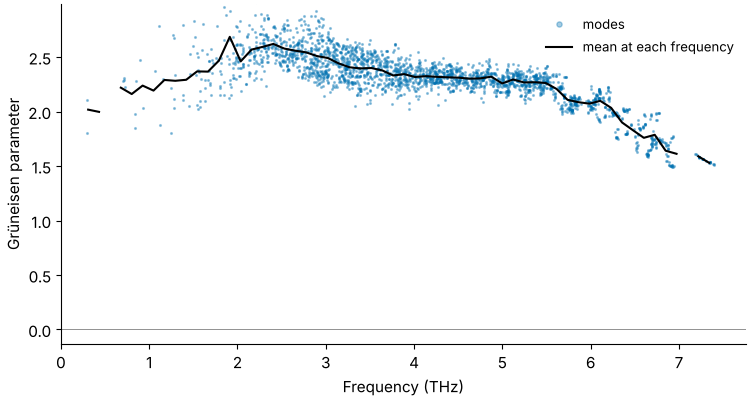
The volume Grüneisen parameters of 2,500 modes of ordering F2-1 picked at random from the mesh, of which 13 lie outside the plot. A positive one softens as the crystal swells. Modes with a negative one hold 0.0% of the heat capacity at 300 K.

#### Expansion to first order

Warming at a fixed cell builds up a thermal pressure, positive in compression, whose slope with temperature is Σ c·γᵢ/V over the modes, where c is a mode's heat capacity. Letting the cell yield turns that into α = S·Σ c·γ/V. At 300 K, Cv = 2.8809 k per atom and V = 15.351 Å³ per atom, so Cv/V = 2.5911 MPa/K.

| Direction | γ, weighted by heat capacity | Thermal pressure's slope (MPa/K) | α (10⁻⁶/K) |
| --- | --- | --- | --- |
| xx | 2.262 | 5.860 | 7.82 |
| yy | 2.401 | 6.221 | 8.14 |
| zz | 2.299 | 5.957 | 8.16 |
| yz | 0.000 | 0.000 | 0.00 |
| xz | 0.016 | 0.043 | 0.40 |
| xy | 0.000 | 0.000 | 0.00 |

The first three add up to a volume coefficient of 24.1×10⁻⁶/K, and the shears are engineering strains. The tensor's principal values are 7.7, 8.1, 8.3×10⁻⁶/K. Zero-point motion alone swells the static cell by 0.24% in volume. The heat capacity at constant pressure adds T·V·α·C·α, which is 0.0484 k per atom at 300 K.

| T (K) | γ = αBV/Cv | α along a (10⁻⁶/K) | along b | along c | α volume | Volume over the static one (%) | Cp (J/(K mol of atoms)) |
| --- | --- | --- | --- | --- | --- | --- | --- |
| 30 | 2.470 | 1.28 | 0.64 | 1.34 | 3.25 | 0.246 | 3.028 |
| 40 | 2.441 | 2.33 | 1.49 | 2.40 | 6.22 | 0.251 | 5.860 |
| 50 | 2.414 | 3.32 | 2.46 | 3.38 | 9.16 | 0.258 | 8.731 |
| 75 | 2.371 | 5.12 | 4.51 | 5.19 | 14.85 | 0.289 | 14.445 |
| 100 | 2.348 | 6.14 | 5.83 | 6.24 | 18.29 | 0.331 | 17.984 |
| 125 | 2.336 | 6.74 | 6.63 | 6.86 | 20.34 | 0.379 | 20.137 |
| 150 | 2.328 | 7.11 | 7.14 | 7.24 | 21.61 | 0.432 | 21.502 |
| 200 | 2.321 | 7.51 | 7.70 | 7.67 | 23.01 | 0.544 | 23.048 |
| 250 | 2.317 | 7.70 | 7.98 | 7.88 | 23.72 | 0.661 | 23.862 |
| 300 | 2.315 | 7.82 | 8.14 | 7.99 | 24.11 | 0.781 | 24.356 |
| 350 | 2.313 | 7.88 | 8.24 | 8.07 | 24.36 | 0.902 | 24.688 |
| 400 | 2.312 | 7.93 | 8.30 | 8.11 | 24.52 | 1.024 | 24.933 |
| 450 | 2.312 | 7.96 | 8.35 | 8.15 | 24.63 | 1.147 | 25.125 |
| 500 | 2.311 | 7.98 | 8.38 | 8.17 | 24.71 | 1.270 | 25.283 |
| 600 | 2.311 | 8.01 | 8.42 | 8.20 | 24.81 | 1.518 | 25.542 |
| 700 | 2.311 | 8.03 | 8.45 | 8.22 | 24.88 | 1.766 | 25.756 |
| 800 | 2.310 | 8.04 | 8.46 | 8.23 | 24.92 | 2.015 | 25.946 |
| 900 | 2.310 | 8.05 | 8.48 | 8.24 | 24.95 | 2.265 | 26.122 |
| 1000 | 2.310 | 8.06 | 8.48 | 8.25 | 24.97 | 2.514 | 26.290 |

Under 30 K the mesh is too coarse for the few modes that count.

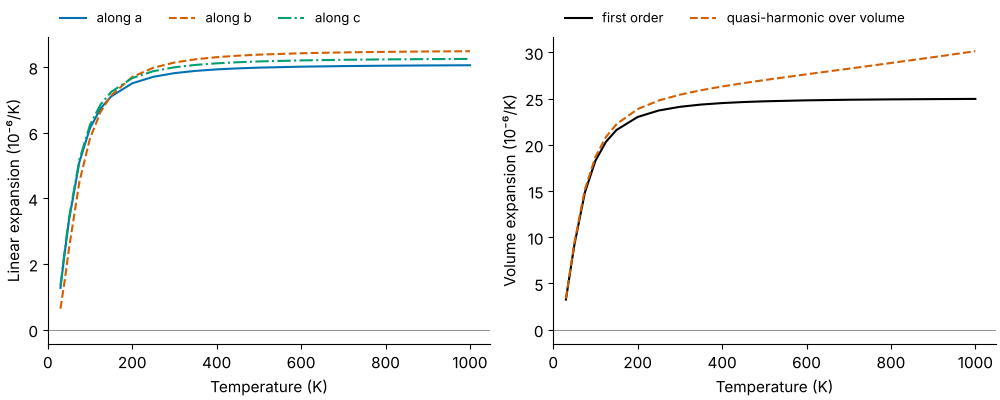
The coefficients of thermal expansion of ordering F2-1, along the conventional cell's axes to first order (left) and of its volume (right). The quasi-harmonic curve ends where its least free energy leaves the volumes in the fit, or at 1,000 K.

#### The quasi-harmonic approximation over volume

At each of these volumes the cell's shape and the atoms were relaxed in the static potential, and the phonons were calculated again. Energies are in meV per atom, the static one being measured from the static minimum.

| Change (%) | Volume (Å³/atom) | Static energy | Static pressure (GPa) | Lowest mode (THz) | Mean (THz) | Phonons' free energy at 0 K | 300 K | 600 K | 900 K | In the fit |
| --- | --- | --- | --- | --- | --- | --- | --- | --- | --- | --- |
| −3.5 | 14.814 | 15.76 | 9.761 | 0.32 | 4.506 | 27.95 | −28.16 | −166.60 | −345.02 | yes |
| −2.0 | 15.044 | 4.98 | 5.309 | 0.31 | 4.358 | 27.03 | −30.93 | −171.96 | −353.00 | yes |
| −1.0 | 15.198 | 1.22 | 2.569 | 0.30 | 4.261 | 26.43 | −32.78 | −175.55 | −358.35 | yes |
| 0.0 | 15.351 | 0.00 | 0.000 | 0.30 | 4.167 | 25.85 | −34.63 | −179.16 | −363.73 | yes |
| 1.0 | 15.505 | 1.17 | −2.407 | 0.29 | 4.074 | 25.27 | −36.50 | −182.78 | −369.15 | yes |
| 2.0 | 15.658 | 4.56 | −4.661 | 0.28 | 3.983 | 24.71 | −38.37 | −186.43 | −374.58 | yes |
| 3.5 | 15.888 | 13.54 | −7.774 | 0.27 | 3.852 | 23.89 | −41.18 | −191.91 | −382.77 | yes |
| 5.0 | 16.119 | 26.76 | −10.586 | 0.27 | 3.724 | 23.10 | −44.00 | −197.43 | −391.01 | yes |
| 7.0 | 16.426 | 50.31 | −13.911 | 0.26 | 3.561 | 22.09 | −47.80 | −204.86 | −402.12 | yes |
| 9.5 | 16.809 | 88.00 | −17.447 | 0.24 | 3.368 | 20.89 | −52.58 | −214.27 | −416.18 | yes |

The static energy is fitted by a third-order Birch–Murnaghan curve, which gives the calculated pressures within 0.03 GPa, and the phonons' free energy by a parabola, which misses it at 300 K by at most 0.007 meV per atom. Their sum F is least at the equilibrium volume. There B = V·∂²F/∂V², α = (∂s/∂V)/B with s the entropy, and Cp = Cv + T·V·B·α².

| T (K) | Volume (Å³/atom) | B (GPa) | α volume (10⁻⁶/K) | The same to first order | Cp (J/(K mol of atoms)) |
| --- | --- | --- | --- | --- | --- |
| 0 | 15.3880 | 246.6 | 0.0 | 0.0 | 0.000 |
| 50 | 15.3905 | 246.1 | 9.4 | 9.2 | 8.819 |
| 75 | 15.3955 | 245.3 | 15.2 | 14.9 | 14.539 |
| 100 | 15.4019 | 244.5 | 18.7 | 18.3 | 18.067 |
| 125 | 15.4094 | 243.6 | 20.9 | 20.3 | 20.210 |
| 150 | 15.4179 | 242.7 | 22.2 | 21.6 | 21.568 |
| 200 | 15.4359 | 240.8 | 23.9 | 23.0 | 23.106 |
| 250 | 15.4543 | 238.9 | 24.8 | 23.7 | 23.918 |
| 300 | 15.4738 | 237.0 | 25.4 | 24.1 | 24.414 |
| 350 | 15.4937 | 235.0 | 25.9 | 24.4 | 24.753 |
| 400 | 15.5142 | 233.1 | 26.3 | 24.5 | 25.006 |
| 450 | 15.5347 | 231.1 | 26.7 | 24.6 | 25.210 |
| 500 | 15.5556 | 229.1 | 27.0 | 24.7 | 25.382 |
| 600 | 15.5980 | 225.2 | 27.6 | 24.8 | 25.676 |
| 700 | 15.6414 | 221.2 | 28.2 | 24.9 | 25.934 |
| 800 | 15.6863 | 217.2 | 28.9 | 24.9 | 26.179 |
| 900 | 15.7322 | 213.1 | 29.5 | 24.9 | 26.421 |
| 1000 | 15.7791 | 209.0 | 30.1 | 25.0 | 26.665 |

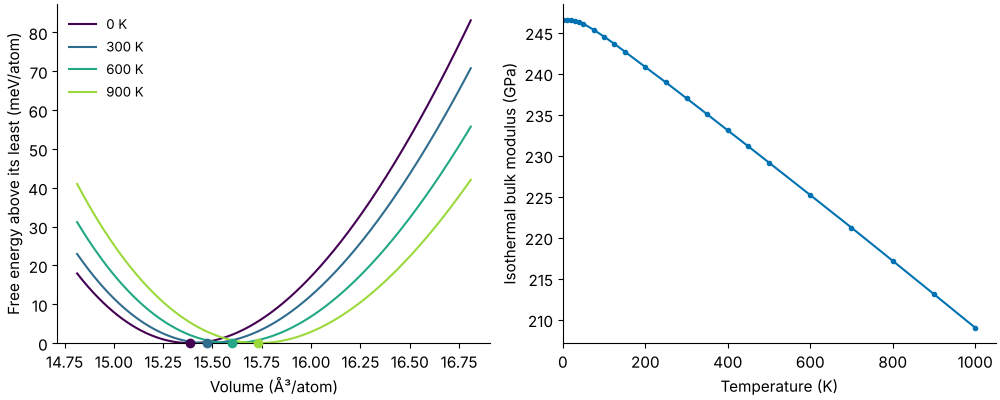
The fitted quasi-harmonic free energy of ordering F2-1 against volume, each curve measured from its own lowest value, with a dot on each minimum that lies inside the range (left). The bulk modulus is the curvature at the minimum (right).

#### Error bars

The first-order calculation was repeated with a supercell of 1156 atoms, a mesh of 12×4×4 and strains of ±1.0%. Its lowest mode is 0.38 THz. At 300 K the two runs give the following.

| Run | α along a (10⁻⁶/K) | along b | along c | α volume | γ = αBV/Cv | Static B (GPa) | Cp (J/(K mol of atoms)) | Entropy (J/(K mol of atoms)) |
| --- | --- | --- | --- | --- | --- | --- | --- | --- |
| Main | 7.82 | 8.14 | 7.99 | 24.11 | 2.31 | 248.73 | 24.36 | 37.10 |
| Repeated | 7.81 | 8.15 | 7.99 | 24.09 | 2.31 | 248.83 | 24.35 | 37.09 |

The fit over volume was repeated without an outer volume.

| Fit | B (GPa) | α volume (10⁻⁶/K) |
| --- | --- | --- |
| All volumes | 236.99 | 25.42 |
| Without the smallest | 237.28 | 25.39 |
| Without the largest | 236.98 | 25.42 |

The potential was tested against r²SCAN+rVV10 (with parallel spins, and U = 2.60 eV on Gd, from the calculation of U) in a cell of 34 atoms of ordering F2-1, at rest and with every atom moved at random by about 0.06 Å along each axis, one way and then the opposite way. The part of the forces that changes sign is harmonic, and the part that keeps its sign is anharmonic.

| Part | DFT's rms force (eV/Å) | The potential's over DFT's, by least squares | Rms miss |
| --- | --- | --- | --- |
| Harmonic | 0.7316 | 1.02 | 6% |
| Anharmonic | 0.1387 | 0.97 | 11% |

Scaling each set of constants to match DFT gives a further row. The expansion goes as the cubic constants over the square of the harmonic ones, γ as their plain ratio, B as the harmonic ones, and the entropy as −1.5R times their logarithm.

| Value | Source | Arithmetic | Change |
| --- | --- | --- | --- |
| Volume expansion, first order (10⁻⁶/K) | supercell, mesh and strain | 24.09 − 24.11 | −0.02 |
| Volume expansion, first order (10⁻⁶/K) | the two theories | 25.42 − 24.11 | 1.31 |
| Volume expansion, first order (10⁻⁶/K) | the potential against DFT | 24.11 × (1.02²/0.97 − 1) | 1.75 |
| Volume expansion, quasi-harmonic over volume (10⁻⁶/K) | the two theories | 24.11 − 25.42 | −1.31 |
| Volume expansion, quasi-harmonic over volume (10⁻⁶/K) | the fit's range | 25.39 − 25.42 | −0.03 |
| Volume expansion, quasi-harmonic over volume (10⁻⁶/K) | the potential against DFT | 25.42 × (1.02²/0.97 − 1) | 1.84 |
| Grüneisen parameter, αBV/Cv | supercell, mesh and strain | 2.31 − 2.31 | 0.00 |
| Grüneisen parameter, αBV/Cv | the two theories | 1.31 × 0.0960, which is BV/Cv in 10⁶ K | 0.13 |
| Grüneisen parameter, αBV/Cv | the potential against DFT | 2.31 × (1.02/0.97 − 1) | 0.12 |
| Cp (J/(K mol of atoms)) | supercell, mesh and strain | 24.35 − 24.36 | −0.01 |
| Cp (J/(K mol of atoms)) | the expansion's bar | 2 × 2.19/24.11 × 0.40, which is Cp − Cv | 0.07 |
| Vibrational entropy (J/(K mol of atoms)) | supercell, mesh and strain | 37.09 − 37.10 | −0.01 |
| Vibrational entropy (J/(K mol of atoms)) | the potential against DFT | 1.5R × ln 1.02 | 0.25 |
| Static bulk modulus (GPa) | supercell, mesh and strain | 248.83 − 248.73 | 0.10 |
| Static bulk modulus (GPa) | the potential against DFT | 248.73 × (1/1.02 − 1) | −4.88 |
| Bulk modulus, quasi-harmonic over volume (GPa) | the fit's range | 237.28 − 236.99 | 0.29 |
| Bulk modulus, quasi-harmonic over volume (GPa) | the potential against DFT | 236.99 × (1/1.02 − 1) | −4.65 |

A value's bar is the root of the sum of the squares of its changes, and at least one in the last place that is printed.

### Ordering F2-31

The ordering (Pm, 34 atoms) was taken from DFT and relaxed again in the learned potential, since phonons need a structure at rest in the forces that are used. Its volume went from 15.410 to 15.358 Å³ per atom, a change of −0.3%, and the furthest that an atom moved within the cell was 0.058 Å. The conventional cell is then a = 10.094, b = 3.906 and c = 14.049 Å, with α = 90.0°, β = 109.5° and γ = 90.0°.

The force constants come from moving each of the 34 atoms of the primitive cell by ±0.02 Å along three axes, in a supercell of 2686 atoms whose shortest repeat is 36.6 Å. On a mesh of 16×6×4 wave vectors, which avoids Γ, the frequencies reach 7.33 THz and average 4.16 THz. The lowest is 0.30 THz, so none is imaginary.

The mesh's modes are spread as follows, per atom of the crystal. Each mode is divided among the elements by their shares of its kinetic energy.

| Frequency (THz) | All | Tc | Pt | Gd |
| --- | --- | --- | --- | --- |
| 0.24 to 0.49 | 0.0012 | 0.0002 | 0.0010 | 0.0001 |
| 0.49 to 0.73 | 0.0037 | 0.0005 | 0.0030 | 0.0002 |
| 0.73 to 0.98 | 0.0049 | 0.0006 | 0.0040 | 0.0003 |
| 0.98 to 1.22 | 0.0113 | 0.0013 | 0.0094 | 0.0006 |
| 1.22 to 1.47 | 0.0172 | 0.0018 | 0.0144 | 0.0009 |
| 1.47 to 1.71 | 0.0279 | 0.0027 | 0.0236 | 0.0015 |
| 1.71 to 1.96 | 0.0507 | 0.0037 | 0.0430 | 0.0040 |
| 1.96 to 2.20 | 0.0663 | 0.0042 | 0.0581 | 0.0040 |
| 2.20 to 2.44 | 0.1091 | 0.0058 | 0.0977 | 0.0055 |
| 2.44 to 2.69 | 0.1518 | 0.0075 | 0.1384 | 0.0059 |
| 2.69 to 2.93 | 0.1852 | 0.0091 | 0.1696 | 0.0065 |
| 2.93 to 3.18 | 0.2082 | 0.0102 | 0.1901 | 0.0079 |
| 3.18 to 3.42 | 0.2060 | 0.0108 | 0.1888 | 0.0065 |
| 3.42 to 3.67 | 0.1949 | 0.0099 | 0.1797 | 0.0052 |
| 3.67 to 3.91 | 0.1729 | 0.0113 | 0.1574 | 0.0043 |
| 3.91 to 4.16 | 0.1665 | 0.0179 | 0.1442 | 0.0044 |
| 4.16 to 4.40 | 0.1547 | 0.0265 | 0.1239 | 0.0043 |
| 4.40 to 4.64 | 0.1504 | 0.0315 | 0.1138 | 0.0051 |
| 4.64 to 4.89 | 0.1567 | 0.0437 | 0.1050 | 0.0080 |
| 4.89 to 5.13 | 0.1383 | 0.0336 | 0.0909 | 0.0138 |
| 5.13 to 5.38 | 0.1728 | 0.0448 | 0.0927 | 0.0353 |
| 5.38 to 5.62 | 0.1599 | 0.0520 | 0.0686 | 0.0393 |
| 5.62 to 5.87 | 0.1060 | 0.0615 | 0.0326 | 0.0119 |
| 5.87 to 6.11 | 0.1057 | 0.0787 | 0.0266 | 0.0004 |
| 6.11 to 6.36 | 0.0717 | 0.0580 | 0.0135 | 0.0002 |
| 6.36 to 6.60 | 0.0699 | 0.0606 | 0.0092 | 0.0001 |
| 6.60 to 6.84 | 0.0653 | 0.0538 | 0.0113 | 0.0001 |
| 6.84 to 7.09 | 0.0119 | 0.0100 | 0.0020 | 0.0000 |
| 7.09 to 7.33 | 0.0588 | 0.0536 | 0.0052 | 0.0000 |

#### Heat capacity and entropy

With x = hν/kT, a mode adds k·x²eˣ/(eˣ − 1)² to the heat capacity, k[x/(eˣ − 1) − ln(1 − e⁻ˣ)] to the entropy, and hν/2 + kT ln(1 − e⁻ˣ) to the free energy. These are averaged over the mesh, and given per atom. The mean square frequency is 19.20 THz², which corresponds to a Debye temperature of (h/k)·√(5⟨ν²⟩/3) = 271 K.

| T (K) | Free energy (meV) | Energy (meV) | Entropy (k) | Cv (k) | Cv (J/(g K)) |
| --- | --- | --- | --- | --- | --- |
| 0 | 25.79 | 25.79 | 0.0000 | 0.0000 | 0.0000 |
| 30 | 25.72 | 26.03 | 0.1185 | 0.3675 | 0.0180 |
| 40 | 25.56 | 26.49 | 0.2703 | 0.7096 | 0.0347 |
| 50 | 25.24 | 27.25 | 0.4661 | 1.0547 | 0.0516 |
| 75 | 23.64 | 30.31 | 1.0328 | 1.7373 | 0.0850 |
| 100 | 20.80 | 34.55 | 1.5952 | 2.1567 | 0.1055 |
| 125 | 16.80 | 39.49 | 2.1059 | 2.4096 | 0.1179 |
| 150 | 11.77 | 44.86 | 2.5603 | 2.5680 | 0.1256 |
| 200 | −0.98 | 56.35 | 3.3262 | 2.7434 | 0.1342 |
| 250 | −16.69 | 68.38 | 3.9489 | 2.8314 | 0.1385 |
| 300 | −34.86 | 80.70 | 4.4699 | 2.8812 | 0.1409 |
| 350 | −55.10 | 93.18 | 4.9165 | 2.9120 | 0.1424 |
| 400 | −77.15 | 105.77 | 5.3068 | 2.9322 | 0.1434 |
| 450 | −100.77 | 118.44 | 5.6530 | 2.9462 | 0.1441 |
| 500 | −125.81 | 131.16 | 5.9640 | 2.9563 | 0.1446 |
| 600 | −179.60 | 156.70 | 6.5042 | 2.9696 | 0.1452 |
| 700 | −237.67 | 182.32 | 6.9627 | 2.9776 | 0.1456 |
| 800 | −299.43 | 208.00 | 7.3606 | 2.9828 | 0.1459 |
| 900 | −364.40 | 233.73 | 7.7122 | 2.9864 | 0.1461 |
| 1000 | −432.24 | 259.47 | 8.0270 | 2.9890 | 0.1462 |

#### Stiffness

The cell was strained by ±0.6% in each of the six Voigt directions, with shears as engineering strains, and its atoms were relaxed each time. x, y and z are the Cartesian axes in which the conventional cell's unit vectors are a = (−1.000, 0.000, 0.000), b = (0.000, 1.000, 0.000), c = (0.334, 0.000, −0.943). Stresses are in GPa, and positive in tension.

| Strain | xx | yy | zz | yz | xz | xy | Energy (meV/atom) | Largest shift (Å) |
| --- | --- | --- | --- | --- | --- | --- | --- | --- |
| +xx | 2.079 | 1.136 | 1.051 | 0.000 | −0.054 | 0.000 | 0.604 | 0.009 |
| −xx | −2.184 | −1.191 | −1.103 | 0.000 | 0.073 | 0.000 | 0.625 | 0.008 |
| +yy | 1.135 | 2.193 | 1.152 | 0.000 | 0.001 | 0.000 | 0.636 | 0.004 |
| −yy | −1.192 | −2.279 | −1.208 | 0.000 | 0.000 | 0.000 | 0.653 | 0.004 |
| +zz | 1.050 | 1.152 | 2.085 | 0.000 | 0.045 | 0.000 | 0.606 | 0.008 |
| −zz | −1.103 | −1.208 | −2.192 | 0.000 | −0.068 | 0.000 | 0.627 | 0.007 |
| +yz | −0.001 | −0.018 | −0.019 | 0.798 | 0.004 | 0.018 | 0.231 | 0.007 |
| −yz | −0.001 | −0.018 | −0.019 | −0.798 | 0.004 | −0.018 | 0.231 | 0.007 |
| +xz | −0.081 | −0.001 | 0.040 | 0.000 | 0.657 | 0.000 | 0.190 | 0.008 |
| −xz | 0.047 | −0.002 | −0.073 | 0.000 | −0.656 | 0.000 | 0.190 | 0.008 |
| +xy | −0.018 | −0.019 | 0.000 | 0.018 | −0.005 | 0.857 | 0.248 | 0.006 |
| −xy | −0.018 | −0.019 | 0.000 | −0.018 | −0.005 | −0.857 | 0.248 | 0.006 |

Each column of the stiffness is the difference between two such stresses over 0.012. So C₁₁ = (2.079 − (−2.184))/0.012 = 355.2 GPa. Making the matrix symmetric and giving it the relaxed structure's symmetry changes no entry by more than 0.1 GPa.

| C (GPa) | xx | yy | zz | yz | xz | xy |
| --- | --- | --- | --- | --- | --- | --- |
| xx | 355.2 | 193.9 | 179.5 | 0.0 | −10.6 | 0.0 |
| yy | 193.9 | 372.7 | 196.7 | 0.0 | 0.1 | 0.0 |
| zz | 179.5 | 196.7 | 356.4 | 0.0 | 9.4 | 0.0 |
| yz | 0.0 | 0.0 | 0.0 | 132.9 | 0.0 | 3.0 |
| xz | −10.6 | 0.1 | 9.4 | 0.0 | 109.4 | 0.0 |
| xy | 0.0 | 0.0 | 0.0 | 3.0 | 0.0 | 142.8 |

Its least eigenvalue is 106.5 GPa, so it resists every strain. Its inverse is the compliance S, and one over the sum of S's upper left nine entries is the static bulk modulus under even pressure, 246.7 GPa.

#### Grüneisen parameters

The force constants were calculated again in each of the twelve strained cells. A mode with eigenvector e and angular frequency ω then has γᵢ = −⟨e|∂D/∂εᵢ|e⟩/(2ω²) = −∂ln ω/∂εᵢ, where D is the dynamical matrix, and its volume parameter is the mean of γ along x, y and z. The optical modes at Γ are these. Each tensor is given the relaxed structure's symmetry, since a supercell can have less. Modes within 0.005 THz share their mean.

| Mode | THz | Mostly | γ xx | γ yy | γ zz | γ volume |
| --- | --- | --- | --- | --- | --- | --- |
| 4 | 1.60 | Pt 80% | 4.18 | 0.27 | 4.38 | 2.95 |
| 5 | 1.72 | Pt 81% | 0.20 | 4.12 | 4.73 | 3.02 |
| 6 | 1.79 | Pt 92% | 4.33 | 0.11 | 3.64 | 2.69 |
| 7 | 2.03 | Pt 93% | 0.08 | 3.80 | 3.25 | 2.38 |
| 8 | 2.07 | Pt 92% | 2.70 | 1.40 | 3.73 | 2.61 |
| 9 | 2.18 | Pt 82% | 2.35 | 2.19 | 2.14 | 2.23 |
| 10 | 2.26 | Pt 82% | 3.34 | 1.53 | 3.03 | 2.64 |
| 11 | 2.32 | Pt 85% | 3.53 | 0.72 | 3.80 | 2.69 |
| 12 | 2.52 | Pt 91% | 3.57 | 3.55 | 0.28 | 2.47 |
| 13 | 2.53 | Pt 91% | 3.10 | 2.21 | 3.52 | 2.94 |
| 14 | 2.56 | Pt 83% | 3.04 | 4.03 | 0.85 | 2.64 |
| 15 | 2.61 | Pt 92% | 2.82 | 3.68 | 0.91 | 2.47 |
| 16 | 2.64 | Pt 86% | 2.37 | 3.63 | 1.37 | 2.46 |
| 17 | 2.67 | Pt 93% | 2.20 | 2.50 | 3.29 | 2.66 |
| 18 | 2.74 | Pt 92% | 2.53 | 2.43 | 2.25 | 2.41 |
| 19 | 2.77 | Pt 95% | 3.43 | 1.22 | 3.92 | 2.85 |
| 20 | 2.83 | Pt 90% | 2.48 | 1.90 | 3.97 | 2.78 |
| 21 | 2.90 | Pt 91% | 3.43 | 1.25 | 2.89 | 2.53 |
| 22 | 2.91 | Pt 96% | 1.47 | 4.53 | 3.07 | 3.02 |
| 23 | 2.92 | Pt 95% | 3.05 | 1.95 | 2.59 | 2.53 |
| 24 | 3.01 | Pt 93% | 2.61 | 1.98 | 3.26 | 2.62 |
| 25 | 3.05 | Pt 95% | 1.16 | 3.99 | 3.21 | 2.79 |
| 26 | 3.06 | Pt 91% | 2.93 | 1.33 | 3.61 | 2.62 |
| 27 | 3.15 | Pt 91% | 1.82 | 2.16 | 3.77 | 2.58 |
| 28 | 3.21 | Pt 94% | 2.69 | 2.24 | 2.40 | 2.44 |
| 29 | 3.27 | Pt 94% | 2.46 | 3.88 | 1.66 | 2.67 |
| 30 | 3.29 | Pt 94% | 3.15 | 1.46 | 3.34 | 2.65 |
| 31 | 3.32 | Pt 93% | 1.15 | 3.63 | 3.09 | 2.62 |
| 32 | 3.36 | Pt 94% | 2.90 | 1.81 | 3.22 | 2.64 |
| 33 | 3.41 | Pt 98% | 1.87 | 1.99 | 3.52 | 2.46 |
| 34 | 3.42 | Pt 91% | 2.37 | 1.98 | 2.86 | 2.40 |
| 35 | 3.44 | Pt 93% | 1.13 | 3.68 | 2.65 | 2.49 |
| 36 | 3.46 | Pt 89% | 3.36 | 1.89 | 2.46 | 2.57 |
| 37 | 3.56 | Pt 97% | 3.29 | 1.83 | 2.06 | 2.39 |
| 38 | 3.58 | Pt 92% | 2.76 | 3.77 | 1.46 | 2.66 |
| 39 | 3.62 | Pt 94% | 2.95 | 2.13 | 2.07 | 2.38 |
| 40 | 3.63 | Pt 83% | 2.24 | 3.84 | 1.59 | 2.56 |
| 41 | 3.64 | Pt 94% | 2.75 | 2.14 | 2.22 | 2.37 |
| 42 | 3.72 | Pt 95% | 3.02 | 2.09 | 1.75 | 2.28 |
| 43 | 3.76 | Pt 77% | 2.63 | 4.08 | 0.39 | 2.37 |
| 44 | 3.77 | Pt 94% | 2.42 | 2.11 | 2.48 | 2.34 |
| 45 | 3.79 | Pt 92% | 2.73 | 2.18 | 2.19 | 2.37 |
| 46 | 3.82 | Pt 94% | 2.77 | 2.20 | 1.96 | 2.31 |
| 47 | 3.89 | Pt 94% | 2.35 | 2.27 | 2.57 | 2.40 |
| 48 | 3.93 | Pt 86% | 2.93 | 2.26 | 2.20 | 2.46 |
| 49 | 4.01 | Pt 83% | 2.13 | 4.00 | 1.64 | 2.59 |
| 50 | 4.05 | Pt 85% | 1.94 | 1.83 | 3.04 | 2.27 |
| 51 | 4.07 | Pt 86% | 0.67 | 3.72 | 2.96 | 2.45 |
| 52 | 4.12 | Pt 89% | 2.58 | 1.98 | 2.40 | 2.32 |
| 53 | 4.15 | Pt 70% | 1.39 | 3.96 | 1.90 | 2.42 |
| 54 | 4.18 | Pt 83% | 2.76 | 2.01 | 2.54 | 2.43 |
| 55 | 4.22 | Pt 90% | 2.69 | 1.71 | 2.56 | 2.32 |
| 56 | 4.24 | Pt 94% | 2.15 | 3.56 | 1.63 | 2.45 |
| 57 | 4.26 | Pt 81% | 1.96 | 2.49 | 3.10 | 2.52 |
| 58 | 4.31 | Pt 87% | 2.71 | 1.71 | 2.51 | 2.31 |
| 59 | 4.33 | Pt 61% | 2.12 | 4.20 | 1.40 | 2.58 |
| 60 | 4.44 | Pt 69% | 1.90 | 3.82 | 0.53 | 2.08 |
| 61 | 4.45 | Pt 89% | 2.67 | 2.42 | 2.06 | 2.38 |
| 62 | 4.51 | Pt 80% | 2.59 | 2.08 | 2.16 | 2.28 |
| 63 | 4.54 | Pt 82% | 2.20 | 1.94 | 2.84 | 2.33 |
| 64 | 4.56 | Pt 88% | 1.48 | 3.63 | 2.12 | 2.41 |
| 65 | 4.68 | Pt 73% | 2.21 | 2.51 | 2.31 | 2.34 |
| 66 | 4.68 | Pt 46% | 2.21 | 2.51 | 2.31 | 2.34 |
| 67 | 4.72 | Pt 78% | 2.33 | 2.13 | 2.58 | 2.35 |
| 68 | 4.75 | Pt 58% | 1.54 | 3.84 | 2.23 | 2.54 |
| 69 | 4.76 | Pt 68% | 2.40 | 2.13 | 2.64 | 2.39 |
| 70 | 4.81 | Pt 69% | 2.40 | 2.10 | 1.88 | 2.13 |
| 71 | 4.91 | Pt 81% | 1.61 | 3.26 | 1.44 | 2.10 |
| 72 | 4.94 | Pt 68% | 2.11 | 3.09 | 1.65 | 2.28 |
| 73 | 4.96 | Pt 76% | 2.56 | 2.51 | 1.40 | 2.16 |
| 74 | 5.02 | Pt 82% | 2.50 | 2.20 | 2.21 | 2.31 |
| 75 | 5.12 | Tc 51% | 1.10 | 3.68 | 2.04 | 2.27 |
| 76 | 5.17 | Pt 50% | 1.81 | 3.42 | 2.33 | 2.52 |
| 77 | 5.18 | Pt 79% | 1.98 | 1.79 | 2.62 | 2.13 |
| 78 | 5.23 | Pt 49% | 2.89 | 2.16 | 2.12 | 2.39 |
| 79 | 5.30 | Tc 71% | 2.11 | 3.11 | 1.53 | 2.25 |
| 80 | 5.30 | Pt 83% | 2.11 | 3.11 | 1.53 | 2.25 |
| 81 | 5.38 | Pt 66% | 2.27 | 2.81 | 2.01 | 2.36 |
| 82 | 5.40 | Gd 65% | 1.97 | 1.87 | 2.71 | 2.18 |
| 83 | 5.44 | Pt 50% | 2.79 | 1.93 | 1.93 | 2.21 |
| 84 | 5.50 | Tc 64% | 2.25 | 2.34 | 1.39 | 1.99 |
| 85 | 5.50 | Tc 77% | 2.25 | 2.34 | 1.39 | 1.99 |
| 86 | 5.54 | Gd 46% | 1.87 | 1.99 | 2.86 | 2.24 |
| 87 | 5.71 | Tc 75% | 1.68 | 1.61 | 2.69 | 2.00 |
| 88 | 5.75 | Tc 60% | 0.40 | 3.75 | 1.62 | 1.92 |
| 89 | 5.82 | Tc 78% | 2.64 | 1.42 | 1.91 | 1.99 |
| 90 | 5.93 | Tc 76% | 2.03 | 1.32 | 2.36 | 1.91 |
| 91 | 5.96 | Tc 76% | 1.82 | 1.27 | 2.25 | 1.78 |
| 92 | 6.04 | Tc 89% | 1.23 | 3.86 | 1.36 | 2.15 |
| 93 | 6.05 | Tc 70% | 1.88 | 1.33 | 2.52 | 1.91 |
| 94 | 6.18 | Tc 78% | 2.78 | 0.96 | 2.17 | 1.97 |
| 95 | 6.29 | Tc 83% | 2.05 | 1.12 | 1.54 | 1.57 |
| 96 | 6.35 | Tc 89% | 0.18 | 3.29 | 1.27 | 1.58 |
| 97 | 6.41 | Tc 90% | 1.91 | 1.38 | 1.81 | 1.70 |
| 98 | 6.51 | Tc 94% | 1.43 | 1.64 | 1.68 | 1.58 |
| 99 | 6.61 | Tc 88% | 1.48 | 1.34 | 1.80 | 1.54 |
| 100 | 6.84 | Tc 79% | 1.36 | 1.83 | 1.86 | 1.68 |
| 101 | 7.27 | Tc 88% | 1.18 | 1.52 | 1.49 | 1.40 |
| 102 | 7.33 | Tc 94% | 1.83 | 1.30 | 1.33 | 1.49 |

Over the whole mesh, with the branches numbered by frequency at each wave vector:

| Branch | Range (THz) | Mean γ | Its standard deviation | Heat capacity at 300 K (k) | Mostly |
| --- | --- | --- | --- | --- | --- |
| 1 | 0.30 to 1.97 | 2.58 | 0.50 | 0.995 | Pt 82% |
| 2 | 0.31 to 2.30 | 2.49 | 0.24 | 0.994 | Pt 85% |
| 3 | 0.63 to 2.33 | 2.45 | 0.20 | 0.993 | Pt 86% |
| 4 | 1.15 to 2.36 | 2.52 | 0.17 | 0.992 | Pt 87% |
| 5 | 1.32 to 2.41 | 2.53 | 0.18 | 0.991 | Pt 88% |
| 6 | 1.54 to 2.45 | 2.52 | 0.16 | 0.991 | Pt 88% |
| 7 | 1.74 to 2.50 | 2.51 | 0.15 | 0.990 | Pt 89% |
| 8 | 1.83 to 2.54 | 2.49 | 0.15 | 0.989 | Pt 89% |
| 9 | 1.90 to 2.56 | 2.53 | 0.15 | 0.989 | Pt 90% |
| 10 | 1.97 to 2.59 | 2.54 | 0.14 | 0.988 | Pt 90% |
| 11 | 2.08 to 2.62 | 2.54 | 0.14 | 0.987 | Pt 90% |
| 12 | 2.32 to 2.65 | 2.57 | 0.13 | 0.987 | Pt 91% |
| 13 | 2.40 to 2.69 | 2.57 | 0.17 | 0.986 | Pt 91% |
| 14 | 2.43 to 2.70 | 2.57 | 0.15 | 0.986 | Pt 91% |
| 15 | 2.51 to 2.73 | 2.55 | 0.14 | 0.985 | Pt 91% |
| 16 | 2.57 to 2.78 | 2.54 | 0.14 | 0.985 | Pt 91% |
| 17 | 2.62 to 2.82 | 2.53 | 0.14 | 0.984 | Pt 91% |
| 18 | 2.68 to 2.85 | 2.54 | 0.14 | 0.984 | Pt 91% |
| 19 | 2.72 to 2.91 | 2.53 | 0.14 | 0.983 | Pt 92% |
| 20 | 2.75 to 2.94 | 2.54 | 0.13 | 0.983 | Pt 92% |
| 21 | 2.80 to 2.97 | 2.52 | 0.14 | 0.982 | Pt 92% |
| 22 | 2.87 to 3.01 | 2.52 | 0.16 | 0.982 | Pt 92% |
| 23 | 2.89 to 3.03 | 2.50 | 0.16 | 0.981 | Pt 92% |
| 24 | 2.94 to 3.06 | 2.49 | 0.14 | 0.981 | Pt 91% |
| 25 | 2.98 to 3.10 | 2.49 | 0.13 | 0.980 | Pt 91% |
| 26 | 3.01 to 3.13 | 2.49 | 0.13 | 0.980 | Pt 91% |
| 27 | 3.06 to 3.19 | 2.46 | 0.13 | 0.980 | Pt 91% |
| 28 | 3.08 to 3.21 | 2.46 | 0.13 | 0.979 | Pt 91% |
| 29 | 3.11 to 3.24 | 2.42 | 0.13 | 0.979 | Pt 92% |
| 30 | 3.15 to 3.29 | 2.42 | 0.11 | 0.978 | Pt 91% |
| 31 | 3.17 to 3.32 | 2.41 | 0.12 | 0.978 | Pt 91% |
| 32 | 3.21 to 3.37 | 2.42 | 0.13 | 0.977 | Pt 92% |
| 33 | 3.24 to 3.41 | 2.41 | 0.11 | 0.977 | Pt 92% |
| 34 | 3.25 to 3.48 | 2.40 | 0.13 | 0.976 | Pt 92% |
| 35 | 3.29 to 3.51 | 2.39 | 0.14 | 0.976 | Pt 91% |
| 36 | 3.34 to 3.54 | 2.39 | 0.13 | 0.975 | Pt 92% |
| 37 | 3.36 to 3.57 | 2.38 | 0.10 | 0.975 | Pt 92% |
| 38 | 3.39 to 3.60 | 2.36 | 0.12 | 0.974 | Pt 92% |
| 39 | 3.41 to 3.62 | 2.36 | 0.09 | 0.974 | Pt 92% |
| 40 | 3.46 to 3.67 | 2.35 | 0.10 | 0.973 | Pt 92% |
| 41 | 3.49 to 3.71 | 2.36 | 0.09 | 0.973 | Pt 92% |
| 42 | 3.54 to 3.73 | 2.34 | 0.10 | 0.972 | Pt 92% |
| 43 | 3.58 to 3.77 | 2.32 | 0.10 | 0.971 | Pt 92% |
| 44 | 3.63 to 3.81 | 2.31 | 0.11 | 0.971 | Pt 91% |
| 45 | 3.65 to 3.83 | 2.33 | 0.13 | 0.970 | Pt 91% |
| 46 | 3.69 to 3.88 | 2.32 | 0.10 | 0.970 | Pt 91% |
| 47 | 3.75 to 3.95 | 2.33 | 0.09 | 0.969 | Pt 90% |
| 48 | 3.80 to 3.96 | 2.33 | 0.09 | 0.968 | Pt 89% |
| 49 | 3.84 to 4.00 | 2.32 | 0.09 | 0.968 | Pt 89% |
| 50 | 3.87 to 4.05 | 2.30 | 0.07 | 0.967 | Pt 87% |
| 51 | 3.94 to 4.07 | 2.30 | 0.07 | 0.966 | Pt 86% |
| 52 | 3.98 to 4.11 | 2.31 | 0.08 | 0.966 | Pt 87% |
| 53 | 4.02 to 4.17 | 2.31 | 0.07 | 0.965 | Pt 85% |
| 54 | 4.08 to 4.20 | 2.34 | 0.08 | 0.964 | Pt 84% |
| 55 | 4.12 to 4.25 | 2.35 | 0.07 | 0.963 | Pt 84% |
| 56 | 4.15 to 4.28 | 2.33 | 0.07 | 0.963 | Pt 80% |
| 57 | 4.26 to 4.33 | 2.33 | 0.09 | 0.962 | Pt 78% |
| 58 | 4.28 to 4.38 | 2.34 | 0.09 | 0.961 | Pt 76% |
| 59 | 4.35 to 4.43 | 2.31 | 0.06 | 0.960 | Pt 79% |
| 60 | 4.40 to 4.46 | 2.32 | 0.05 | 0.959 | Pt 78% |
| 61 | 4.43 to 4.52 | 2.30 | 0.07 | 0.958 | Pt 78% |
| 62 | 4.46 to 4.57 | 2.33 | 0.05 | 0.957 | Pt 76% |
| 63 | 4.50 to 4.63 | 2.34 | 0.06 | 0.957 | Pt 74% |
| 64 | 4.56 to 4.68 | 2.32 | 0.07 | 0.956 | Pt 74% |
| 65 | 4.63 to 4.71 | 2.33 | 0.06 | 0.955 | Pt 69% |
| 66 | 4.68 to 4.81 | 2.26 | 0.07 | 0.954 | Pt 66% |
| 67 | 4.72 to 4.83 | 2.26 | 0.06 | 0.953 | Pt 65% |
| 68 | 4.75 to 4.87 | 2.31 | 0.06 | 0.952 | Pt 67% |
| 69 | 4.77 to 4.92 | 2.33 | 0.07 | 0.951 | Pt 67% |
| 70 | 4.81 to 4.99 | 2.30 | 0.06 | 0.951 | Pt 67% |
| 71 | 4.87 to 5.05 | 2.30 | 0.07 | 0.949 | Pt 68% |
| 72 | 4.91 to 5.11 | 2.28 | 0.05 | 0.948 | Pt 68% |
| 73 | 4.94 to 5.17 | 2.25 | 0.06 | 0.947 | Pt 62% |
| 74 | 5.00 to 5.21 | 2.29 | 0.07 | 0.947 | Pt 62% |
| 75 | 5.07 to 5.22 | 2.27 | 0.06 | 0.945 | Pt 57% |
| 76 | 5.12 to 5.26 | 2.29 | 0.08 | 0.944 | Pt 53% |
| 77 | 5.17 to 5.30 | 2.29 | 0.07 | 0.943 | Pt 57% |
| 78 | 5.20 to 5.33 | 2.28 | 0.06 | 0.943 | Pt 58% |
| 79 | 5.28 to 5.40 | 2.27 | 0.04 | 0.942 | Pt 53% |
| 80 | 5.29 to 5.41 | 2.26 | 0.04 | 0.941 | Pt 49% |
| 81 | 5.34 to 5.46 | 2.31 | 0.04 | 0.940 | Pt 49% |
| 82 | 5.41 to 5.48 | 2.19 | 0.05 | 0.939 | Pt 43% |
| 83 | 5.43 to 5.52 | 2.18 | 0.08 | 0.939 | Pt 41% |
| 84 | 5.47 to 5.54 | 2.18 | 0.09 | 0.938 | Pt 44% |
| 85 | 5.49 to 5.64 | 2.18 | 0.11 | 0.937 | Pt 37% |
| 86 | 5.53 to 5.67 | 2.22 | 0.07 | 0.936 | Pt 42% |
| 87 | 5.67 to 5.73 | 2.15 | 0.12 | 0.933 | Tc 54% |
| 88 | 5.73 to 5.81 | 2.04 | 0.09 | 0.932 | Tc 69% |
| 89 | 5.82 to 5.87 | 1.98 | 0.03 | 0.930 | Tc 73% |
| 90 | 5.85 to 5.96 | 1.92 | 0.05 | 0.929 | Tc 75% |
| 91 | 5.91 to 6.07 | 1.90 | 0.11 | 0.927 | Tc 73% |
| 92 | 6.01 to 6.09 | 2.05 | 0.09 | 0.925 | Tc 74% |
| 93 | 6.07 to 6.14 | 1.93 | 0.06 | 0.924 | Tc 76% |
| 94 | 6.12 to 6.23 | 2.07 | 0.08 | 0.922 | Tc 79% |
| 95 | 6.23 to 6.35 | 1.80 | 0.08 | 0.919 | Tc 84% |
| 96 | 6.38 to 6.49 | 1.70 | 0.12 | 0.916 | Tc 85% |
| 97 | 6.41 to 6.60 | 1.67 | 0.06 | 0.914 | Tc 87% |
| 98 | 6.51 to 6.73 | 1.71 | 0.09 | 0.911 | Tc 86% |
| 99 | 6.61 to 6.88 | 1.65 | 0.10 | 0.909 | Tc 84% |
| 100 | 6.78 to 6.89 | 1.69 | 0.08 | 0.906 | Tc 81% |
| 101 | 7.09 to 7.28 | 1.45 | 0.03 | 0.897 | Tc 89% |
| 102 | 7.09 to 7.33 | 1.53 | 0.03 | 0.896 | Tc 93% |

#### Expansion to first order

Warming at a fixed cell builds up a thermal pressure, positive in compression, whose slope with temperature is Σ c·γᵢ/V over the modes, where c is a mode's heat capacity. Letting the cell yield turns that into α = S·Σ c·γ/V. At 300 K, Cv = 2.8812 k per atom and V = 15.358 Å³ per atom, so Cv/V = 2.5901 MPa/K.

| Direction | γ, weighted by heat capacity | Thermal pressure's slope (MPa/K) | α (10⁻⁶/K) |
| --- | --- | --- | --- |
| xx | 2.224 | 5.760 | 7.47 |
| yy | 2.402 | 6.222 | 8.55 |
| zz | 2.278 | 5.900 | 8.07 |
| yz | 0.000 | 0.000 | 0.00 |
| xz | 0.001 | 0.003 | 0.05 |
| xy | 0.000 | 0.000 | 0.00 |

The first three add up to a volume coefficient of 24.1×10⁻⁶/K, and the shears are engineering strains. The tensor's principal values are 7.5, 8.1, 8.5×10⁻⁶/K. Zero-point motion alone swells the static cell by 0.24% in volume. The heat capacity at constant pressure adds T·V·α·C·α, which is 0.0480 k per atom at 300 K.

| T (K) | γ = αBV/Cv | α along a (10⁻⁶/K) | along b | along c | α volume | Volume over the static one (%) | Cp (J/(K mol of atoms)) |
| --- | --- | --- | --- | --- | --- | --- | --- |
| 30 | 2.466 | 1.14 | 0.74 | 1.44 | 3.30 | 0.244 | 3.056 |
| 40 | 2.434 | 2.12 | 1.67 | 2.52 | 6.29 | 0.249 | 5.904 |
| 50 | 2.405 | 3.06 | 2.69 | 3.50 | 9.24 | 0.257 | 8.779 |
| 75 | 2.358 | 4.80 | 4.84 | 5.27 | 14.93 | 0.287 | 14.483 |
| 100 | 2.333 | 5.81 | 6.19 | 6.29 | 18.33 | 0.329 | 18.009 |
| 125 | 2.319 | 6.40 | 7.01 | 6.89 | 20.36 | 0.378 | 20.153 |
| 150 | 2.310 | 6.77 | 7.53 | 7.26 | 21.62 | 0.431 | 21.513 |
| 200 | 2.301 | 7.16 | 8.10 | 7.67 | 23.01 | 0.543 | 23.053 |
| 250 | 2.297 | 7.36 | 8.39 | 7.87 | 23.70 | 0.660 | 23.864 |
| 300 | 2.294 | 7.47 | 8.55 | 7.99 | 24.09 | 0.779 | 24.355 |
| 350 | 2.293 | 7.54 | 8.65 | 8.06 | 24.33 | 0.900 | 24.687 |
| 400 | 2.292 | 7.58 | 8.71 | 8.11 | 24.49 | 1.022 | 24.930 |
| 450 | 2.291 | 7.61 | 8.76 | 8.14 | 24.60 | 1.145 | 25.121 |
| 500 | 2.291 | 7.64 | 8.79 | 8.16 | 24.68 | 1.268 | 25.278 |
| 600 | 2.290 | 7.67 | 8.84 | 8.19 | 24.78 | 1.516 | 25.535 |
| 700 | 2.290 | 7.68 | 8.86 | 8.21 | 24.85 | 1.764 | 25.748 |
| 800 | 2.290 | 7.70 | 8.88 | 8.22 | 24.89 | 2.012 | 25.937 |
| 900 | 2.289 | 7.70 | 8.89 | 8.23 | 24.91 | 2.261 | 26.111 |
| 1000 | 2.289 | 7.71 | 8.90 | 8.24 | 24.94 | 2.511 | 26.277 |

Under 30 K the mesh is too coarse for the few modes that count.

#### The quasi-harmonic approximation over volume

At each of these volumes the cell's shape and the atoms were relaxed in the static potential, and the phonons were calculated again. Energies are in meV per atom, the static one being measured from the static minimum.

| Change (%) | Volume (Å³/atom) | Static energy | Static pressure (GPa) | Lowest mode (THz) | Mean (THz) | Phonons' free energy at 0 K | 300 K | 600 K | 900 K | In the fit |
| --- | --- | --- | --- | --- | --- | --- | --- | --- | --- | --- |
| −3.5 | 14.821 | 15.64 | 9.689 | 0.32 | 4.493 | 27.87 | −28.43 | −167.13 | −345.81 | yes |
| −2.0 | 15.051 | 4.94 | 5.268 | 0.31 | 4.346 | 26.96 | −31.19 | −172.47 | −353.76 | yes |
| −1.0 | 15.205 | 1.21 | 2.549 | 0.30 | 4.251 | 26.37 | −33.02 | −176.02 | −359.06 | yes |
| 0.0 | 15.358 | 0.00 | 0.000 | 0.30 | 4.158 | 25.79 | −34.86 | −179.60 | −364.40 | yes |
| 1.0 | 15.512 | 1.16 | −2.387 | 0.29 | 4.067 | 25.23 | −36.70 | −183.19 | −369.75 | yes |
| 2.0 | 15.666 | 4.53 | −4.620 | 0.29 | 3.977 | 24.67 | −38.55 | −186.80 | −375.14 | yes |
| 3.5 | 15.896 | 13.42 | −7.700 | 0.27 | 3.848 | 23.87 | −41.32 | −192.20 | −383.20 | yes |
| 5.0 | 16.126 | 26.53 | −10.481 | 0.27 | 3.724 | 23.10 | −44.10 | −197.63 | −391.32 | yes |
| 7.0 | 16.433 | 49.84 | −13.763 | 0.26 | 3.565 | 22.12 | −47.82 | −204.93 | −402.22 | yes |
| 9.5 | 16.817 | 87.13 | −17.248 | 0.24 | 3.378 | 20.95 | −52.51 | −214.14 | −415.99 | yes |

The static energy is fitted by a third-order Birch–Murnaghan curve, which gives the calculated pressures within 0.03 GPa, and the phonons' free energy by a parabola, which misses it at 300 K by at most 0.009 meV per atom. Their sum F is least at the equilibrium volume. There B = V·∂²F/∂V², α = (∂s/∂V)/B with s the entropy, and Cp = Cv + T·V·B·α².

| T (K) | Volume (Å³/atom) | B (GPa) | α volume (10⁻⁶/K) | The same to first order | Cp (J/(K mol of atoms)) |
| --- | --- | --- | --- | --- | --- |
| 0 | 15.3953 | 244.6 | 0.0 | 0.0 | 0.000 |
| 50 | 15.3973 | 244.1 | 9.5 | 9.2 | 8.867 |
| 75 | 15.4023 | 243.4 | 15.2 | 14.9 | 14.574 |
| 100 | 15.4088 | 242.6 | 18.7 | 18.3 | 18.089 |
| 125 | 15.4168 | 241.7 | 20.9 | 20.4 | 20.224 |
| 150 | 15.4248 | 240.8 | 22.2 | 21.6 | 21.576 |
| 200 | 15.4428 | 239.0 | 23.8 | 23.0 | 23.108 |
| 250 | 15.4617 | 237.1 | 24.7 | 23.7 | 23.917 |
| 300 | 15.4807 | 235.2 | 25.3 | 24.1 | 24.410 |
| 350 | 15.5007 | 233.3 | 25.8 | 24.3 | 24.747 |
| 400 | 15.5211 | 231.4 | 26.2 | 24.5 | 24.998 |
| 450 | 15.5416 | 229.5 | 26.6 | 24.6 | 25.199 |
| 500 | 15.5620 | 227.6 | 26.9 | 24.7 | 25.370 |
| 600 | 15.6045 | 223.7 | 27.5 | 24.8 | 25.659 |
| 700 | 15.6479 | 219.8 | 28.1 | 24.8 | 25.913 |
| 800 | 15.6923 | 215.9 | 28.6 | 24.9 | 26.152 |
| 900 | 15.7377 | 212.0 | 29.2 | 24.9 | 26.387 |
| 1000 | 15.7842 | 208.0 | 29.8 | 24.9 | 26.623 |

#### Error bars

The first-order calculation was repeated with a supercell of 1156 atoms, a mesh of 12×4×4 and strains of ±1.0%. Its lowest mode is 0.38 THz. At 300 K the two runs give the following.

| Run | α along a (10⁻⁶/K) | along b | along c | α volume | γ = αBV/Cv | Static B (GPa) | Cp (J/(K mol of atoms)) | Entropy (J/(K mol of atoms)) |
| --- | --- | --- | --- | --- | --- | --- | --- | --- |
| Main | 7.47 | 8.55 | 7.99 | 24.09 | 2.29 | 246.68 | 24.36 | 37.16 |
| Repeated | 7.51 | 8.56 | 7.93 | 24.07 | 2.29 | 246.76 | 24.35 | 37.16 |

The fit over volume was repeated without an outer volume.

| Fit | B (GPa) | α volume (10⁻⁶/K) |
| --- | --- | --- |
| All volumes | 235.23 | 25.34 |
| Without the smallest | 235.51 | 25.30 |
| Without the largest | 235.23 | 25.34 |

The potential was tested against r²SCAN+rVV10 (with parallel spins, and U = 2.60 eV on Gd, from the calculation of U) in a cell of 34 atoms of ordering F2-31, at rest and with every atom moved at random by about 0.06 Å along each axis, one way and then the opposite way. The part of the forces that changes sign is harmonic, and the part that keeps its sign is anharmonic.

| Part | DFT's rms force (eV/Å) | The potential's over DFT's, by least squares | Rms miss |
| --- | --- | --- | --- |
| Harmonic | 0.8329 | 1.02 | 5% |
| Anharmonic | 0.1722 | 0.97 | 10% |

Scaling each set of constants to match DFT gives a further row. The expansion goes as the cubic constants over the square of the harmonic ones, γ as their plain ratio, B as the harmonic ones, and the entropy as −1.5R times their logarithm.

| Value | Source | Arithmetic | Change |
| --- | --- | --- | --- |
| Volume expansion, first order (10⁻⁶/K) | supercell, mesh and strain | 24.07 − 24.09 | −0.02 |
| Volume expansion, first order (10⁻⁶/K) | the two theories | 25.34 − 24.09 | 1.25 |
| Volume expansion, first order (10⁻⁶/K) | the potential against DFT | 24.09 × (1.02²/0.97 − 1) | 1.75 |
| Volume expansion, quasi-harmonic over volume (10⁻⁶/K) | the two theories | 24.09 − 25.34 | −1.25 |
| Volume expansion, quasi-harmonic over volume (10⁻⁶/K) | the fit's range | 25.30 − 25.34 | −0.04 |
| Volume expansion, quasi-harmonic over volume (10⁻⁶/K) | the potential against DFT | 25.34 × (1.02²/0.97 − 1) | 1.84 |
| Grüneisen parameter, αBV/Cv | supercell, mesh and strain | 2.29 − 2.29 | 0.00 |
| Grüneisen parameter, αBV/Cv | the two theories | 1.25 × 0.0952, which is BV/Cv in 10⁶ K | 0.12 |
| Grüneisen parameter, αBV/Cv | the potential against DFT | 2.29 × (1.02/0.97 − 1) | 0.12 |
| Cp (J/(K mol of atoms)) | supercell, mesh and strain | 24.35 − 24.36 | −0.01 |
| Cp (J/(K mol of atoms)) | the expansion's bar | 2 × 2.15/24.09 × 0.40, which is Cp − Cv | 0.07 |
| Vibrational entropy (J/(K mol of atoms)) | supercell, mesh and strain | 37.16 − 37.16 | 0.00 |
| Vibrational entropy (J/(K mol of atoms)) | the potential against DFT | 1.5R × ln 1.02 | 0.25 |
| Static bulk modulus (GPa) | supercell, mesh and strain | 246.76 − 246.68 | 0.08 |
| Static bulk modulus (GPa) | the potential against DFT | 246.68 × (1/1.02 − 1) | −4.84 |
| Bulk modulus, quasi-harmonic over volume (GPa) | the fit's range | 235.51 − 235.23 | 0.28 |
| Bulk modulus, quasi-harmonic over volume (GPa) | the potential against DFT | 235.23 × (1/1.02 − 1) | −4.61 |

A value's bar is the root of the sum of the squares of its changes, and at least one in the last place that is printed.

### The polymorph's values

| At 300 K | Value | Error bar | The bar covers | Spread among orderings |
| --- | --- | --- | --- | --- |
| Volume expansion, first order (10⁻⁶/K) | 24.1 | ±2.2 | supercell, mesh and strain; the two theories; the potential against DFT | 0.0 |
| Volume expansion, quasi-harmonic over volume (10⁻⁶/K) | 25.4 | ±2.2 | the two theories; the fit's range; the potential against DFT | 0.0 |
| Grüneisen parameter, αBV/Cv | 2.30 | ±0.17 | supercell, mesh and strain; the two theories; the potential against DFT | 0.01 |
| Cp (J/(K mol of atoms)) | 24.36 | ±0.07 | supercell, mesh and strain; the expansion's bar | 0.00 |
| Vibrational entropy (J/(K mol of atoms)) | 37.13 | ±0.25 | supercell, mesh and strain; the potential against DFT | 0.03 |
| Static bulk modulus (GPa) | 247.7 | ±4.9 | supercell, mesh and strain; the potential against DFT | 1.0 |
| Bulk modulus, quasi-harmonic over volume (GPa) | 236.1 | ±4.6 | the fit's range; the potential against DFT | 0.9 |
| Cp (J/(g K)) | 0.143 | ±0.001 | supercell, mesh and strain; the expansion's bar | 0.000 |
| Debye temperature of the hot limit, from the mean square frequency (K) | 272 | not calculated | nothing | 0 |

The linear expansion of ordering F2-1 at 300 K, to first order and in 10⁻⁶/K, is:

| Run | Along a | Along b | Along c | Least principal value | Middle | Greatest |
| --- | --- | --- | --- | --- | --- | --- |
| Main | 7.8 | 8.1 | 8.0 | 7.7 | 8.1 | 8.3 |
| Repeated with other settings | 7.8 | 8.1 | 8.0 | 7.7 | 8.1 | 8.2 |

Each error bar is the weighted mean of the orderings' own. No bar covers anharmonicity beyond the quasi-harmonic level or the functional's error. The test against DFT enters only as overall ratios of the forces in a fixed cell, and strains nothing, so the potential's error can be far over these bars, most of all in the bulk modulus. The potential has no spins, so magnetic order, its heat capacity and its coupling to the lattice are left out. Values above room temperature assume that the phase survives. The electrons' heat capacity is left out.

## Thermal conductivity of the lattice of polymorph F2

The phonons here are calculated in the learned interatomic potential that was used for the structure search.

Phonons carry heat in two ways. Each mode travels as a particle until it is scattered, which gives κ = Σ c·v·v·τ/V from its heat capacity c, group velocity v and lifetime τ. Where branches lie closer together than their widths, heat also passes between them like a wave. That second part, the coherence, comes from the terms of the Green–Kubo formula that join two different branches at one wave vector, each weighted by a Lorentzian of their difference in frequency with the sum of their widths. It is negligible in simple crystals, but its share grows with temperature, and it can dominate in large or soft cells. Both need the modes' widths, and so the cubic part of the energy.

Polymorph F2 is an ensemble of orderings. The values are for ordering F2-1 (Pm, 34 atoms) and ordering F2-31 (Pm, 34 atoms), which stand for 51% and 48% of its weight at 300 K, each for itself and for any uncalculated orderings that are assigned to it. Its values are their averages with those weights, scaled to add up to one, at every temperature, and a spread is their weighted standard deviation. Each is a periodic ordering, so disorder within a crystal isn't included.

### Ordering F2-1

The structure (34 atoms in the primitive cell) is at rest in the potential, and its harmonic constants come from a supercell of 2686 atoms.

#### How anharmonic it is

Six supercells were drawn at each temperature from the harmonic phonons' own distribution of displacements, with zero-point motion and without modes under 0.3 THz. The measure is the rms of the force that the harmonic constants miss, over the rms of the whole force. The test's supercell is smaller than the phonons', and has harmonic constants of its own. Perturbation theory is taken here to be rough where that passes 0.4.

| T (K) | All atoms | Tc | Gd | Pt |
| --- | --- | --- | --- | --- |
| 100 | 0.112 | 0.122 | 0.072 | 0.110 |
| 300 | 0.174 | 0.194 | 0.124 | 0.171 |
| 600 | 0.245 | 0.246 | 0.160 | 0.250 |

#### Third-order force constants

Each atom of the primitive cell was moved by ±0.03 Å along each axis, together with each atom within 5.39 Å of it, in a supercell of 136 atoms. That took 52,920 supercells. From the force F on a third atom, Φ = −[F(+,+) − F(+,−) − F(−,+) + F(−,−)]/(4h²), where h is the step. The constants were kept for the 31,246 ordered sets of three atoms, the first in the primitive cell, that all lie within that range of one another. They should not depend on the order of the three, and averaging over the orders changed them by 0.95%. They should also sum to zero over any one atom, since moving the whole crystal costs nothing. The cut-off breaks that rule slightly, and restoring it changed them by 3.33%.

#### Widths

A mode decays into two others, or merges with one, at a rate given by the golden rule, and its width is that rate over 2π. The sum runs over a mesh of 165 wave vectors, of which 48 are distinct, with tetrahedra for the conservation of energy. Natural isotopes add a width that doesn't depend on temperature. Widths here are full widths in THz, and a lifetime is τ = 1/(2π × width). These are the optical modes at Γ. The rule fails for a mode that is wider than its frequency, and overstates the isotopes' width in a flat branch.

| Mode | THz | Width at 100 K | 300 K | 600 K | From isotopes | Lifetime at 300 K (ps) |
| --- | --- | --- | --- | --- | --- | --- |
| 4 | 1.62 | 0.0059 | 0.0220 | 0.0451 | 0.0000 | 7.22 |
| 5 | 1.78 | 0.0070 | 0.0271 | 0.0555 | 0.0000 | 5.87 |
| 6 | 1.81 | 0.0053 | 0.0202 | 0.0415 | 0.0000 | 7.86 |
| 7 | 2.07 | 0.0064 | 0.0257 | 0.0529 | 0.0000 | 6.19 |
| 8 | 2.08 | 0.0059 | 0.0225 | 0.0460 | 0.0000 | 7.07 |
| 9 | 2.17 | 0.0072 | 0.0272 | 0.0557 | 0.0001 | 5.84 |
| 10 | 2.23 | 0.0072 | 0.0273 | 0.0558 | 0.0001 | 5.82 |
| 11 | 2.30 | 0.0060 | 0.0225 | 0.0460 | 0.0000 | 7.06 |
| 12 | 2.41 | 0.0087 | 0.0325 | 0.0665 | 0.0001 | 4.88 |
| 13 | 2.49 | 0.0072 | 0.0279 | 0.0573 | 0.0001 | 5.69 |
| 14 | 2.58 | 0.0069 | 0.0258 | 0.0527 | 0.0001 | 6.15 |
| 15 | 2.62 | 0.0069 | 0.0258 | 0.0529 | 0.0002 | 6.12 |
| 16 | 2.67 | 0.0064 | 0.0238 | 0.0486 | 0.0001 | 6.67 |
| 17 | 2.69 | 0.0060 | 0.0226 | 0.0462 | 0.0001 | 7.01 |
| 18 | 2.71 | 0.0069 | 0.0259 | 0.0529 | 0.0001 | 6.12 |
| 19 | 2.82 | 0.0062 | 0.0231 | 0.0471 | 0.0001 | 6.87 |
| 20 | 2.85 | 0.0066 | 0.0246 | 0.0502 | 0.0003 | 6.41 |
| 21 | 2.89 | 0.0059 | 0.0220 | 0.0450 | 0.0002 | 7.18 |
| 22 | 2.94 | 0.0062 | 0.0230 | 0.0471 | 0.0003 | 6.82 |
| 23 | 2.96 | 0.0070 | 0.0259 | 0.0528 | 0.0001 | 6.12 |
| 24 | 3.06 | 0.0057 | 0.0210 | 0.0429 | 0.0002 | 7.50 |
| 25 | 3.07 | 0.0052 | 0.0191 | 0.0390 | 0.0003 | 8.22 |
| 26 | 3.17 | 0.0057 | 0.0210 | 0.0430 | 0.0002 | 7.50 |
| 27 | 3.19 | 0.0049 | 0.0180 | 0.0367 | 0.0002 | 8.76 |
| 28 | 3.20 | 0.0060 | 0.0223 | 0.0456 | 0.0002 | 7.08 |
| 29 | 3.25 | 0.0069 | 0.0255 | 0.0520 | 0.0002 | 6.20 |
| 30 | 3.26 | 0.0053 | 0.0196 | 0.0400 | 0.0002 | 8.04 |
| 31 | 3.29 | 0.0059 | 0.0217 | 0.0444 | 0.0003 | 7.23 |
| 32 | 3.30 | 0.0052 | 0.0189 | 0.0386 | 0.0001 | 8.35 |
| 33 | 3.37 | 0.0070 | 0.0259 | 0.0529 | 0.0003 | 6.07 |
| 34 | 3.43 | 0.0043 | 0.0154 | 0.0314 | 0.0003 | 10.1 |
| 35 | 3.46 | 0.0049 | 0.0177 | 0.0360 | 0.0003 | 8.87 |
| 36 | 3.53 | 0.0070 | 0.0260 | 0.0532 | 0.0002 | 6.06 |
| 37 | 3.57 | 0.0041 | 0.0145 | 0.0294 | 0.0003 | 10.8 |
| 38 | 3.59 | 0.0052 | 0.0185 | 0.0378 | 0.0003 | 8.43 |
| 39 | 3.60 | 0.0050 | 0.0177 | 0.0359 | 0.0003 | 8.86 |
| 40 | 3.64 | 0.0053 | 0.0184 | 0.0373 | 0.0003 | 8.53 |
| 41 | 3.66 | 0.0038 | 0.0127 | 0.0258 | 0.0002 | 12.3 |
| 42 | 3.72 | 0.0059 | 0.0214 | 0.0436 | 0.0002 | 7.36 |
| 43 | 3.76 | 0.0044 | 0.0156 | 0.0318 | 0.0002 | 10.1 |
| 44 | 3.77 | 0.0048 | 0.0166 | 0.0336 | 0.0003 | 9.44 |
| 45 | 3.79 | 0.0058 | 0.0198 | 0.0403 | 0.0004 | 7.87 |
| 46 | 3.86 | 0.0068 | 0.0222 | 0.0448 | 0.0002 | 7.11 |
| 47 | 3.89 | 0.0061 | 0.0203 | 0.0410 | 0.0002 | 7.76 |
| 48 | 3.97 | 0.0043 | 0.0148 | 0.0300 | 0.0002 | 10.6 |
| 49 | 4.03 | 0.0037 | 0.0123 | 0.0249 | 0.0003 | 12.6 |
| 50 | 4.06 | 0.0049 | 0.0159 | 0.0321 | 0.0003 | 9.78 |
| 51 | 4.10 | 0.0058 | 0.0186 | 0.0375 | 0.0002 | 8.47 |
| 52 | 4.16 | 0.0062 | 0.0210 | 0.0426 | 0.0003 | 7.47 |
| 53 | 4.17 | 0.0073 | 0.0233 | 0.0469 | 0.0004 | 6.74 |
| 54 | 4.20 | 0.0055 | 0.0174 | 0.0351 | 0.0002 | 9.02 |
| 55 | 4.21 | 0.0051 | 0.0162 | 0.0325 | 0.0002 | 9.72 |
| 56 | 4.27 | 0.0072 | 0.0229 | 0.0461 | 0.0003 | 6.86 |
| 57 | 4.37 | 0.0081 | 0.0250 | 0.0502 | 0.0003 | 6.29 |
| 58 | 4.40 | 0.0091 | 0.0268 | 0.0535 | 0.0002 | 5.91 |
| 59 | 4.40 | 0.0064 | 0.0192 | 0.0383 | 0.0004 | 8.15 |
| 60 | 4.48 | 0.0083 | 0.0241 | 0.0481 | 0.0006 | 6.43 |
| 61 | 4.51 | 0.0095 | 0.0284 | 0.0568 | 0.0003 | 5.54 |
| 62 | 4.55 | 0.0097 | 0.0291 | 0.0582 | 0.0003 | 5.42 |
| 63 | 4.57 | 0.0101 | 0.0295 | 0.0589 | 0.0006 | 5.28 |
| 64 | 4.61 | 0.0070 | 0.0203 | 0.0405 | 0.0002 | 7.75 |
| 65 | 4.69 | 0.0111 | 0.0320 | 0.0638 | 0.0004 | 4.90 |
| 66 | 4.70 | 0.0057 | 0.0167 | 0.0333 | 0.0003 | 9.36 |
| 67 | 4.76 | 0.0112 | 0.0338 | 0.0676 | 0.0001 | 4.69 |
| 68 | 4.76 | 0.0140 | 0.0404 | 0.0805 | 0.0001 | 3.93 |
| 69 | 4.82 | 0.0124 | 0.0349 | 0.0693 | 0.0005 | 4.50 |
| 70 | 4.87 | 0.0105 | 0.0294 | 0.0585 | 0.0006 | 5.30 |
| 71 | 4.89 | 0.0116 | 0.0335 | 0.0669 | 0.0002 | 4.72 |
| 72 | 4.99 | 0.0094 | 0.0271 | 0.0540 | 0.0005 | 5.76 |
| 73 | 5.02 | 0.0132 | 0.0366 | 0.0725 | 0.0016 | 4.17 |
| 74 | 5.07 | 0.0114 | 0.0320 | 0.0637 | 0.0005 | 4.89 |
| 75 | 5.11 | 0.0164 | 0.0450 | 0.0891 | 0.0009 | 3.47 |
| 76 | 5.12 | 0.0169 | 0.0466 | 0.0925 | 0.0009 | 3.35 |
| 77 | 5.21 | 0.0153 | 0.0418 | 0.0828 | 0.0015 | 3.67 |
| 78 | 5.26 | 0.0177 | 0.0482 | 0.0954 | 0.0071 | 2.88 |
| 79 | 5.33 | 0.0180 | 0.0488 | 0.0967 | 0.0005 | 3.23 |
| 80 | 5.33 | 0.0149 | 0.0412 | 0.0818 | 0.0005 | 3.82 |
| 81 | 5.41 | 0.0227 | 0.0616 | 0.1220 | 0.0016 | 2.52 |
| 82 | 5.43 | 0.0167 | 0.0450 | 0.0891 | 0.0032 | 3.30 |
| 83 | 5.45 | 0.0176 | 0.0473 | 0.0936 | 0.0021 | 3.22 |
| 84 | 5.46 | 0.0187 | 0.0520 | 0.1033 | 0.0004 | 3.04 |
| 85 | 5.55 | 0.0179 | 0.0480 | 0.0949 | 0.0081 | 2.84 |
| 86 | 5.67 | 0.0201 | 0.0539 | 0.1065 | 0.0003 | 2.94 |
| 87 | 5.75 | 0.0190 | 0.0508 | 0.1005 | 0.0000 | 3.13 |
| 88 | 5.77 | 0.0214 | 0.0574 | 0.1134 | 0.0003 | 2.76 |
| 89 | 5.81 | 0.0234 | 0.0623 | 0.1230 | 0.0001 | 2.55 |
| 90 | 5.84 | 0.0217 | 0.0578 | 0.1142 | 0.0000 | 2.75 |
| 91 | 5.90 | 0.0240 | 0.0640 | 0.1264 | 0.0000 | 2.49 |
| 92 | 5.94 | 0.0259 | 0.0686 | 0.1353 | 0.0000 | 2.32 |
| 93 | 6.04 | 0.0291 | 0.0768 | 0.1515 | 0.0000 | 2.07 |
| 94 | 6.07 | 0.0238 | 0.0628 | 0.1239 | 0.0002 | 2.53 |
| 95 | 6.09 | 0.0284 | 0.0749 | 0.1477 | 0.0001 | 2.12 |
| 96 | 6.29 | 0.0289 | 0.0755 | 0.1489 | 0.0000 | 2.11 |
| 97 | 6.41 | 0.0264 | 0.0688 | 0.1357 | 0.0001 | 2.31 |
| 98 | 6.53 | 0.0234 | 0.0607 | 0.1195 | 0.0000 | 2.62 |
| 99 | 6.65 | 0.0229 | 0.0592 | 0.1165 | 0.0001 | 2.68 |
| 100 | 6.86 | 0.0312 | 0.0800 | 0.1574 | 0.0000 | 1.99 |
| 101 | 6.91 | 0.0315 | 0.0808 | 0.1589 | 0.0002 | 1.97 |
| 102 | 7.41 | 0.0383 | 0.0965 | 0.1894 | 0.0000 | 1.65 |

Over the whole mesh at 300 K, with the branches numbered by frequency and the means weighted by heat capacity:

| Branch | Mean THz | Heat capacity (kJ/(m³ K)) | Mean speed (km/s) | Mean width (THz) | Particle conductivity (mW/(m K)) |
| --- | --- | --- | --- | --- | --- |
| 1 | 1.47 | 26.2 | 1.302 | 0.0168 | 395.1 |
| 2 | 1.61 | 26.1 | 1.462 | 0.0181 | 337.7 |
| 3 | 1.78 | 26.1 | 1.475 | 0.0197 | 534.5 |
| 4 | 1.89 | 26.2 | 1.130 | 0.0219 | 125.8 |
| 5 | 1.99 | 26.2 | 1.103 | 0.0226 | 189.0 |
| 6 | 2.08 | 26.2 | 0.959 | 0.0236 | 87.3 |
| 7 | 2.16 | 26.2 | 0.919 | 0.0239 | 90.3 |
| 8 | 2.23 | 26.2 | 0.784 | 0.0245 | 51.1 |
| 9 | 2.31 | 26.2 | 0.775 | 0.0244 | 54.8 |
| 10 | 2.37 | 26.1 | 0.800 | 0.0239 | 79.3 |
| 11 | 2.44 | 26.1 | 0.688 | 0.0245 | 69.9 |
| 12 | 2.50 | 26.1 | 0.434 | 0.0255 | 15.4 |
| 13 | 2.56 | 26.1 | 0.341 | 0.0253 | 10.9 |
| 14 | 2.61 | 26.1 | 0.498 | 0.0245 | 21.5 |
| 15 | 2.66 | 26.1 | 0.453 | 0.0242 | 21.0 |
| 16 | 2.70 | 26.0 | 0.414 | 0.0243 | 12.3 |
| 17 | 2.75 | 26.0 | 0.399 | 0.0242 | 13.3 |
| 18 | 2.79 | 26.0 | 0.350 | 0.0242 | 9.5 |
| 19 | 2.84 | 26.0 | 0.342 | 0.0240 | 10.2 |
| 20 | 2.87 | 26.0 | 0.280 | 0.0239 | 5.9 |
| 21 | 2.91 | 26.0 | 0.249 | 0.0230 | 5.1 |
| 22 | 2.95 | 26.0 | 0.308 | 0.0223 | 7.2 |
| 23 | 2.98 | 26.0 | 0.286 | 0.0223 | 8.6 |
| 24 | 3.02 | 25.9 | 0.231 | 0.0224 | 4.5 |
| 25 | 3.05 | 25.9 | 0.244 | 0.0222 | 5.0 |
| 26 | 3.08 | 25.9 | 0.230 | 0.0218 | 4.7 |
| 27 | 3.12 | 25.9 | 0.218 | 0.0216 | 3.8 |
| 28 | 3.15 | 25.9 | 0.248 | 0.0211 | 5.4 |
| 29 | 3.19 | 25.9 | 0.220 | 0.0212 | 4.0 |
| 30 | 3.22 | 25.9 | 0.246 | 0.0209 | 5.0 |
| 31 | 3.26 | 25.9 | 0.232 | 0.0206 | 4.8 |
| 32 | 3.29 | 25.9 | 0.228 | 0.0201 | 4.6 |
| 33 | 3.33 | 25.8 | 0.258 | 0.0203 | 5.2 |
| 34 | 3.36 | 25.8 | 0.271 | 0.0195 | 7.2 |
| 35 | 3.40 | 25.8 | 0.255 | 0.0194 | 5.6 |
| 36 | 3.43 | 25.8 | 0.283 | 0.0194 | 6.7 |
| 37 | 3.46 | 25.8 | 0.283 | 0.0195 | 7.0 |
| 38 | 3.50 | 25.8 | 0.245 | 0.0186 | 5.2 |
| 39 | 3.54 | 25.8 | 0.276 | 0.0186 | 6.5 |
| 40 | 3.58 | 25.7 | 0.266 | 0.0181 | 6.7 |
| 41 | 3.62 | 25.7 | 0.263 | 0.0182 | 6.4 |
| 42 | 3.66 | 25.7 | 0.246 | 0.0180 | 5.8 |
| 43 | 3.71 | 25.7 | 0.236 | 0.0180 | 5.3 |
| 44 | 3.75 | 25.7 | 0.248 | 0.0185 | 6.0 |
| 45 | 3.79 | 25.7 | 0.237 | 0.0184 | 5.3 |
| 46 | 3.83 | 25.6 | 0.239 | 0.0186 | 5.3 |
| 47 | 3.87 | 25.6 | 0.226 | 0.0181 | 4.7 |
| 48 | 3.92 | 25.6 | 0.236 | 0.0177 | 5.1 |
| 49 | 3.96 | 25.6 | 0.228 | 0.0167 | 5.1 |
| 50 | 4.00 | 25.6 | 0.235 | 0.0175 | 5.1 |
| 51 | 4.05 | 25.5 | 0.244 | 0.0186 | 5.2 |
| 52 | 4.10 | 25.5 | 0.227 | 0.0187 | 4.5 |
| 53 | 4.13 | 25.5 | 0.233 | 0.0191 | 4.7 |
| 54 | 4.19 | 25.5 | 0.207 | 0.0199 | 3.6 |
| 55 | 4.22 | 25.5 | 0.195 | 0.0209 | 3.1 |
| 56 | 4.27 | 25.4 | 0.170 | 0.0214 | 2.3 |
| 57 | 4.32 | 25.4 | 0.182 | 0.0220 | 2.8 |
| 58 | 4.37 | 25.4 | 0.165 | 0.0245 | 2.0 |
| 59 | 4.42 | 25.4 | 0.201 | 0.0246 | 2.7 |
| 60 | 4.46 | 25.4 | 0.181 | 0.0256 | 2.2 |
| 61 | 4.51 | 25.3 | 0.202 | 0.0268 | 2.5 |
| 62 | 4.57 | 25.3 | 0.197 | 0.0289 | 2.2 |
| 63 | 4.62 | 25.3 | 0.161 | 0.0282 | 1.5 |
| 64 | 4.66 | 25.3 | 0.199 | 0.0304 | 2.2 |
| 65 | 4.71 | 25.2 | 0.191 | 0.0311 | 2.1 |
| 66 | 4.76 | 25.2 | 0.177 | 0.0317 | 1.7 |
| 67 | 4.79 | 25.2 | 0.184 | 0.0331 | 1.7 |
| 68 | 4.85 | 25.2 | 0.199 | 0.0337 | 1.9 |
| 69 | 4.89 | 25.1 | 0.252 | 0.0370 | 3.2 |
| 70 | 4.93 | 25.1 | 0.222 | 0.0382 | 2.1 |
| 71 | 4.99 | 25.1 | 0.193 | 0.0363 | 2.0 |
| 72 | 5.03 | 25.1 | 0.198 | 0.0372 | 1.8 |
| 73 | 5.07 | 25.0 | 0.157 | 0.0386 | 1.1 |
| 74 | 5.12 | 25.0 | 0.191 | 0.0421 | 1.5 |
| 75 | 5.15 | 25.0 | 0.169 | 0.0442 | 1.2 |
| 76 | 5.20 | 25.0 | 0.171 | 0.0426 | 1.1 |
| 77 | 5.25 | 24.9 | 0.161 | 0.0459 | 0.9 |
| 78 | 5.29 | 24.9 | 0.118 | 0.0489 | 0.5 |
| 79 | 5.33 | 24.9 | 0.163 | 0.0464 | 1.0 |
| 80 | 5.37 | 24.9 | 0.117 | 0.0503 | 0.5 |
| 81 | 5.41 | 24.9 | 0.109 | 0.0528 | 0.4 |
| 82 | 5.44 | 24.8 | 0.097 | 0.0521 | 0.3 |
| 83 | 5.47 | 24.8 | 0.089 | 0.0536 | 0.3 |
| 84 | 5.52 | 24.8 | 0.131 | 0.0560 | 0.5 |
| 85 | 5.58 | 24.8 | 0.136 | 0.0536 | 0.6 |
| 86 | 5.65 | 24.7 | 0.120 | 0.0574 | 0.4 |
| 87 | 5.70 | 24.7 | 0.091 | 0.0604 | 0.2 |
| 88 | 5.77 | 24.6 | 0.056 | 0.0664 | 0.1 |
| 89 | 5.81 | 24.6 | 0.088 | 0.0648 | 0.3 |
| 90 | 5.84 | 24.6 | 0.080 | 0.0652 | 0.2 |
| 91 | 6.01 | 24.5 | 0.159 | 0.0664 | 0.7 |
| 92 | 6.05 | 24.5 | 0.137 | 0.0722 | 0.4 |
| 93 | 6.11 | 24.4 | 0.156 | 0.0786 | 0.5 |
| 94 | 6.17 | 24.4 | 0.149 | 0.0738 | 0.8 |
| 95 | 6.23 | 24.4 | 0.217 | 0.0711 | 1.6 |
| 96 | 6.36 | 24.3 | 0.143 | 0.0708 | 0.6 |
| 97 | 6.51 | 24.2 | 0.183 | 0.0659 | 0.8 |
| 98 | 6.60 | 24.1 | 0.142 | 0.0697 | 0.8 |
| 99 | 6.68 | 24.1 | 0.126 | 0.0647 | 0.4 |
| 100 | 6.78 | 24.0 | 0.130 | 0.0796 | 0.3 |
| 101 | 6.90 | 23.9 | 0.137 | 0.0802 | 0.3 |
| 102 | 7.29 | 23.6 | 0.170 | 0.0842 | 0.5 |

The heat capacity comes to 2.59 MJ/(m³ K), and the last column to 2.38 W/(m K). The mean mode moves at 0.31 km/s and has a width of 0.034 THz, against a mean spacing between branches of 7.40/102 = 0.073 THz. Weighted by the particle conductivity, the median speed is 2.17 km/s, the median lifetime 12 ps and the median mean free path 27 nm.

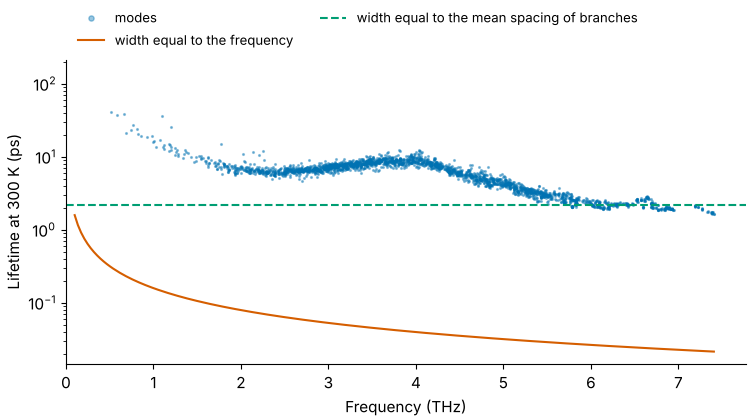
The lifetimes at 300 K of 2,500 modes of ordering F2-1, picked at random from the mesh's distinct wave vectors. Modes below the dashed line overlap their neighbours, as do some above it where branches crowd. Below the solid line a mode would hardly oscillate, and none of those drawn lies there.

#### The conductivity

Conductivities are in W/(m K). x, y and z are the Cartesian axes in which the conventional cell's unit vectors are a = (−1.000, 0.000, 0.000), b = (0.000, 1.000, 0.000), c = (0.333, 0.000, −0.943).

| T (K) | xx | yy | zz | yz | xz | xy | Mean as particles | Mean between branches | Mean in total | Width ÷ frequency, capped at 100%, mean by heat capacity |
| --- | --- | --- | --- | --- | --- | --- | --- | --- | --- | --- |
| 50 | 25.041 | 33.333 | 21.893 | 0.000 | 0.178 | 0.000 | 26.722 | 0.033 | 26.756 | 0.1% |
| 100 | 7.975 | 10.663 | 7.014 | 0.000 | −0.002 | 0.000 | 8.427 | 0.123 | 8.551 | 0.2% |
| 150 | 4.903 | 6.562 | 4.324 | 0.000 | −0.008 | 0.000 | 5.071 | 0.192 | 5.263 | 0.4% |
| 200 | 3.639 | 4.863 | 3.216 | 0.000 | −0.006 | 0.000 | 3.665 | 0.241 | 3.906 | 0.5% |
| 300 | 2.506 | 3.326 | 2.226 | 0.000 | −0.004 | 0.000 | 2.379 | 0.308 | 2.686 | 0.8% |
| 400 | 1.980 | 2.603 | 1.766 | 0.000 | −0.002 | 0.000 | 1.767 | 0.349 | 2.116 | 1.1% |
| 500 | 1.674 | 2.179 | 1.500 | 0.000 | −0.002 | 0.000 | 1.408 | 0.376 | 1.784 | 1.3% |
| 600 | 1.474 | 1.898 | 1.325 | 0.000 | −0.002 | 0.000 | 1.171 | 0.395 | 1.566 | 1.6% |
| 750 | 1.275 | 1.619 | 1.152 | 0.000 | −0.003 | 0.000 | 0.935 | 0.414 | 1.348 | 2.0% |
| 900 | 1.142 | 1.432 | 1.036 | 0.000 | −0.004 | 0.000 | 0.778 | 0.425 | 1.203 | 2.4% |

At 300 K the principal values are 2.23, 2.51 and 3.33, and the terms between branches give 11% of the mean. From 300 to 600 K the mean goes as T to the power −0.78, where particles with a classical heat capacity would give −1. The value at 50 K hangs on few modes, and is the least sure.

With the heat capacity C, the mean conductivity gives the diffusivity κ/C, which sets how fast a change of temperature spreads, and the effusivity √(κC), which sets how much heat a surface takes up.

| T (K) | κ (W/(m K)) | C (MJ/(m³ K)) | Diffusivity (mm²/s) | Effusivity (W √s/(m² K)) |
| --- | --- | --- | --- | --- |
| 100 | 8.55 | 1.94 | 4.42 | 4070 |
| 300 | 2.69 | 2.59 | 1.04 | 2640 |
| 600 | 1.57 | 2.67 | 0.586 | 2040 |

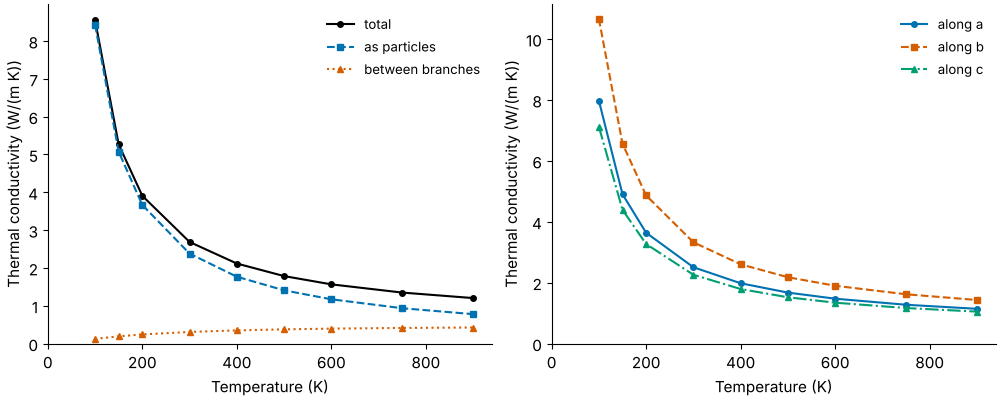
The lattice's thermal conductivity of ordering F2-1, from the first run (on a mesh, with Lorentzian lines), as the mean over directions with its two parts (left), and in total along the conventional cell's axes (right).

#### Which phonons carry it

| Frequency (THz) | Particle conductivity at 300 K (mW/(m K)) |
| --- | --- |
| 0.00 to 0.37 | 0.0 |
| 0.37 to 0.74 | 232.9 |
| 0.74 to 1.11 | 479.7 |
| 1.11 to 1.48 | 449.5 |
| 1.48 to 1.85 | 393.3 |
| 1.85 to 2.22 | 305.2 |
| 2.22 to 2.59 | 194.6 |
| 2.59 to 2.96 | 92.0 |
| 2.96 to 3.33 | 53.7 |
| 3.33 to 3.70 | 61.2 |
| 3.70 to 4.07 | 45.0 |
| 4.07 to 4.44 | 26.1 |
| 4.44 to 4.81 | 15.3 |
| 4.81 to 5.18 | 15.0 |
| 5.18 to 5.55 | 5.4 |
| 5.55 to 5.93 | 1.8 |
| 5.93 to 6.30 | 4.0 |
| 6.30 to 6.67 | 2.2 |
| 6.67 to 7.04 | 1.0 |
| 7.04 to 7.41 | 0.5 |

| Mean free path up to (nm) | Share of the particle conductivity |
| --- | --- |
| 0.48 | 0.3% |
| 0.96 | 1.0% |
| 1.9 | 3.8% |
| 3.9 | 11.4% |
| 7.7 | 20.2% |
| 15 | 36.5% |
| 31 | 52.9% |
| 62 | 72.3% |
| 124 | 88.8% |

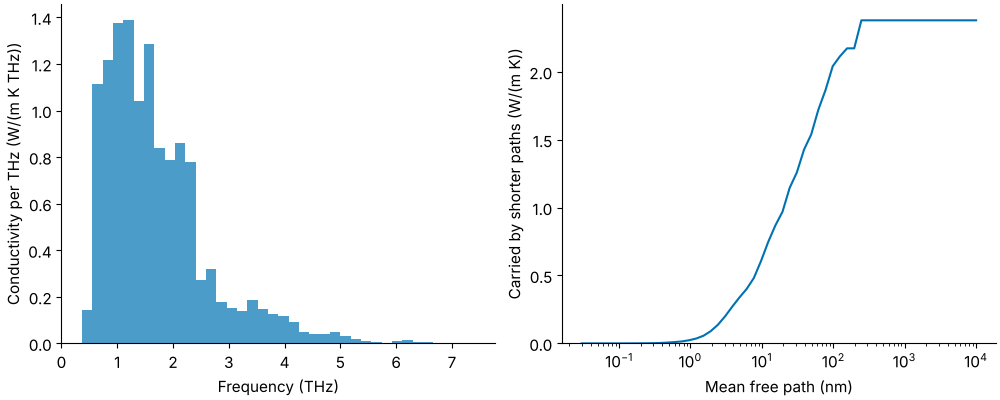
Which phonons of ordering F2-1 carry the particle part of the conductivity at 300 K, by frequency (left) and accumulated over mean free path (right). Half of it comes from under 1.5 THz, and half from paths shorter than 27 nm.

Walls a distance L apart add a rate of about v/L to each mode. This is the mean conductivity with them, taking the terms between branches as unchanged, beside that of an isotopically pure crystal.

| T (K) | Large crystal | L = 10 nm | L = 30 nm | L = 100 nm | L = 1,000 nm | No isotopes |
| --- | --- | --- | --- | --- | --- | --- |
| 100 | 8.55 | 1.35 | 2.50 | 4.25 | 7.33 | 8.61 |
| 300 | 2.69 | 1.11 | 1.57 | 2.06 | 2.58 | 2.69 |
| 600 | 1.57 | 0.939 | 1.17 | 1.37 | 1.54 | 1.57 |

#### Convergence

At 300 K, as means over directions in W/(m K):

| Run | Wave vectors | Range of the constants (Å) | As particles | Between branches | Total |
| --- | --- | --- | --- | --- | --- |
| Main | 165 | 5.39 | 2.379 | 0.308 | 2.686 |
| Coarser mesh | 48 | 5.39 | 1.836 | 0.341 | 2.176 |
| Coarser mesh and shorter range | 48 | 4.42 | 2.135 | 0.330 | 2.465 |

The bar below also uses the test against r²SCAN+rVV10 that was made for the thermal expansion, in which the potential's harmonic forces were 1.02 times DFT's, and its anharmonic ones 0.97 times.

The runs' differences give an error bar on the mean at 300 K. Where the finer mesh gives more, what a mesh misses is taken to go as its spacing. The particle part goes as the harmonic constants to the power 3.5, over the square of the cubic ones, and the coherence roughly as the root of the harmonic ones. Scaling each set to match DFT's forces gives the last two rows.

| Source | Arithmetic | Change (W/(m K)) |
| --- | --- | --- |
| Mesh, carried on to an endless one | (2.686 − 2.176)/(∛(165/48) − 1) | 1.002 |
| Range of the constants | 2.465 − 2.176 | 0.289 |
| The potential against DFT, in the particle part | 2.379 × (0.97²/1.02^3.5 − 1) | −0.290 |
| The potential against DFT, in the coherence | 0.308 × (1/√1.02 − 1) | −0.003 |

The root of the sum of their squares is 1.082 W/(m K).

A finite mesh misses the longest sound waves, and relaxation times treat collisions that keep the crystal momentum as if they resisted the flow. Both tend to make the value too low, and leaving out four-phonon scattering and defects makes it too high.

### Ordering F2-31

The structure (34 atoms in the primitive cell) is at rest in the potential, and its harmonic constants come from a supercell of 2686 atoms.

#### How anharmonic it is

Six supercells were drawn at each temperature from the harmonic phonons' own distribution of displacements, with zero-point motion and without modes under 0.3 THz. The measure is the rms of the force that the harmonic constants miss, over the rms of the whole force. The test's supercell is smaller than the phonons', and has harmonic constants of its own. Perturbation theory is taken here to be rough where that passes 0.4.

| T (K) | All atoms | Tc | Pt | Gd |
| --- | --- | --- | --- | --- |
| 100 | 0.115 | 0.132 | 0.111 | 0.073 |
| 300 | 0.180 | 0.189 | 0.181 | 0.128 |
| 600 | 0.243 | 0.263 | 0.242 | 0.167 |

#### Third-order force constants

Each atom of the primitive cell was moved by ±0.03 Å along each axis, together with each atom within 5.35 Å of it, in a supercell of 136 atoms. That took 52,704 supercells. From the force F on a third atom, Φ = −[F(+,+) − F(+,−) − F(−,+) + F(−,−)]/(4h²), where h is the step. The constants were kept for the 30,922 ordered sets of three atoms, the first in the primitive cell, that all lie within that range of one another. They should not depend on the order of the three, and averaging over the orders changed them by 0.92%. They should also sum to zero over any one atom, since moving the whole crystal costs nothing. The cut-off breaks that rule slightly, and restoring it changed them by 3.41%.

#### Widths

A mode decays into two others, or merges with one, at a rate given by the golden rule, and its width is that rate over 2π. The sum runs over a mesh of 165 wave vectors, of which 48 are distinct, with tetrahedra for the conservation of energy. Natural isotopes add a width that doesn't depend on temperature. Widths here are full widths in THz, and a lifetime is τ = 1/(2π × width). These are the optical modes at Γ. The rule fails for a mode that is wider than its frequency, and overstates the isotopes' width in a flat branch.

| Mode | THz | Width at 100 K | 300 K | 600 K | From isotopes | Lifetime at 300 K (ps) |
| --- | --- | --- | --- | --- | --- | --- |
| 4 | 1.60 | 0.0056 | 0.0212 | 0.0434 | 0.0000 | 7.50 |
| 5 | 1.72 | 0.0062 | 0.0233 | 0.0477 | 0.0000 | 6.82 |
| 6 | 1.79 | 0.0054 | 0.0204 | 0.0419 | 0.0000 | 7.78 |
| 7 | 2.03 | 0.0064 | 0.0249 | 0.0513 | 0.0000 | 6.37 |
| 8 | 2.07 | 0.0061 | 0.0229 | 0.0468 | 0.0000 | 6.94 |
| 9 | 2.18 | 0.0064 | 0.0244 | 0.0499 | 0.0000 | 6.52 |
| 10 | 2.26 | 0.0071 | 0.0269 | 0.0551 | 0.0000 | 5.91 |
| 11 | 2.32 | 0.0065 | 0.0246 | 0.0504 | 0.0001 | 6.45 |
| 12 | 2.52 | 0.0063 | 0.0240 | 0.0491 | 0.0001 | 6.61 |
| 13 | 2.53 | 0.0076 | 0.0287 | 0.0588 | 0.0001 | 5.52 |
| 14 | 2.56 | 0.0066 | 0.0247 | 0.0506 | 0.0001 | 6.42 |
| 15 | 2.61 | 0.0063 | 0.0238 | 0.0488 | 0.0001 | 6.66 |
| 16 | 2.64 | 0.0062 | 0.0234 | 0.0479 | 0.0001 | 6.77 |
| 17 | 2.67 | 0.0061 | 0.0224 | 0.0457 | 0.0001 | 7.07 |
| 18 | 2.74 | 0.0067 | 0.0255 | 0.0523 | 0.0001 | 6.20 |
| 19 | 2.77 | 0.0073 | 0.0275 | 0.0564 | 0.0001 | 5.75 |
| 20 | 2.83 | 0.0064 | 0.0243 | 0.0497 | 0.0003 | 6.49 |
| 21 | 2.90 | 0.0054 | 0.0202 | 0.0413 | 0.0001 | 7.83 |
| 22 | 2.91 | 0.0074 | 0.0274 | 0.0560 | 0.0001 | 5.78 |
| 23 | 2.92 | 0.0060 | 0.0224 | 0.0457 | 0.0003 | 7.03 |
| 24 | 3.01 | 0.0053 | 0.0196 | 0.0400 | 0.0002 | 8.03 |
| 25 | 3.05 | 0.0068 | 0.0250 | 0.0511 | 0.0001 | 6.34 |
| 26 | 3.06 | 0.0061 | 0.0224 | 0.0458 | 0.0002 | 7.03 |
| 27 | 3.15 | 0.0060 | 0.0220 | 0.0450 | 0.0002 | 7.16 |
| 28 | 3.21 | 0.0072 | 0.0269 | 0.0551 | 0.0002 | 5.86 |
| 29 | 3.27 | 0.0048 | 0.0175 | 0.0357 | 0.0002 | 8.97 |
| 30 | 3.29 | 0.0064 | 0.0237 | 0.0484 | 0.0002 | 6.65 |
| 31 | 3.32 | 0.0043 | 0.0156 | 0.0318 | 0.0002 | 10.1 |
| 32 | 3.36 | 0.0071 | 0.0260 | 0.0530 | 0.0003 | 6.06 |
| 33 | 3.41 | 0.0067 | 0.0248 | 0.0506 | 0.0003 | 6.35 |
| 34 | 3.42 | 0.0061 | 0.0225 | 0.0459 | 0.0003 | 6.99 |
| 35 | 3.44 | 0.0047 | 0.0169 | 0.0345 | 0.0002 | 9.28 |
| 36 | 3.46 | 0.0064 | 0.0234 | 0.0478 | 0.0003 | 6.71 |
| 37 | 3.56 | 0.0051 | 0.0182 | 0.0372 | 0.0004 | 8.55 |
| 38 | 3.58 | 0.0048 | 0.0169 | 0.0344 | 0.0003 | 9.25 |
| 39 | 3.62 | 0.0055 | 0.0198 | 0.0404 | 0.0002 | 7.93 |
| 40 | 3.63 | 0.0043 | 0.0150 | 0.0304 | 0.0002 | 10.5 |
| 41 | 3.64 | 0.0063 | 0.0226 | 0.0460 | 0.0003 | 6.95 |
| 42 | 3.72 | 0.0057 | 0.0200 | 0.0406 | 0.0003 | 7.85 |
| 43 | 3.76 | 0.0069 | 0.0255 | 0.0521 | 0.0003 | 6.18 |
| 44 | 3.77 | 0.0055 | 0.0191 | 0.0388 | 0.0003 | 8.19 |
| 45 | 3.79 | 0.0068 | 0.0227 | 0.0459 | 0.0003 | 6.91 |
| 46 | 3.82 | 0.0053 | 0.0183 | 0.0371 | 0.0002 | 8.59 |
| 47 | 3.89 | 0.0047 | 0.0156 | 0.0317 | 0.0004 | 9.94 |
| 48 | 3.93 | 0.0058 | 0.0196 | 0.0397 | 0.0003 | 7.99 |
| 49 | 4.01 | 0.0048 | 0.0166 | 0.0337 | 0.0003 | 9.42 |
| 50 | 4.05 | 0.0064 | 0.0214 | 0.0434 | 0.0004 | 7.31 |
| 51 | 4.07 | 0.0037 | 0.0122 | 0.0247 | 0.0003 | 12.7 |
| 52 | 4.12 | 0.0064 | 0.0220 | 0.0446 | 0.0002 | 7.18 |
| 53 | 4.15 | 0.0059 | 0.0196 | 0.0398 | 0.0004 | 7.96 |
| 54 | 4.18 | 0.0074 | 0.0239 | 0.0482 | 0.0004 | 6.56 |
| 55 | 4.22 | 0.0058 | 0.0176 | 0.0354 | 0.0002 | 8.91 |
| 56 | 4.24 | 0.0047 | 0.0144 | 0.0288 | 0.0003 | 10.9 |
| 57 | 4.26 | 0.0095 | 0.0290 | 0.0581 | 0.0002 | 5.45 |
| 58 | 4.31 | 0.0081 | 0.0248 | 0.0497 | 0.0001 | 6.39 |
| 59 | 4.33 | 0.0070 | 0.0232 | 0.0468 | 0.0002 | 6.81 |
| 60 | 4.44 | 0.0088 | 0.0284 | 0.0574 | 0.0003 | 5.55 |
| 61 | 4.45 | 0.0097 | 0.0286 | 0.0571 | 0.0003 | 5.52 |
| 62 | 4.51 | 0.0094 | 0.0279 | 0.0558 | 0.0002 | 5.67 |
| 63 | 4.54 | 0.0081 | 0.0238 | 0.0476 | 0.0004 | 6.58 |
| 64 | 4.56 | 0.0077 | 0.0229 | 0.0458 | 0.0003 | 6.86 |
| 65 | 4.68 | 0.0122 | 0.0354 | 0.0706 | 0.0003 | 4.46 |
| 66 | 4.68 | 0.0062 | 0.0180 | 0.0358 | 0.0006 | 8.58 |
| 67 | 4.72 | 0.0138 | 0.0389 | 0.0774 | 0.0003 | 4.06 |
| 68 | 4.75 | 0.0125 | 0.0370 | 0.0740 | 0.0002 | 4.28 |
| 69 | 4.76 | 0.0143 | 0.0407 | 0.0811 | 0.0003 | 3.88 |
| 70 | 4.81 | 0.0145 | 0.0416 | 0.0828 | 0.0003 | 3.80 |
| 71 | 4.91 | 0.0108 | 0.0304 | 0.0605 | 0.0004 | 5.15 |
| 72 | 4.94 | 0.0110 | 0.0310 | 0.0616 | 0.0009 | 4.98 |
| 73 | 4.96 | 0.0130 | 0.0363 | 0.0720 | 0.0009 | 4.29 |
| 74 | 5.02 | 0.0151 | 0.0418 | 0.0829 | 0.0014 | 3.68 |
| 75 | 5.12 | 0.0111 | 0.0317 | 0.0632 | 0.0003 | 4.97 |
| 76 | 5.17 | 0.0160 | 0.0446 | 0.0886 | 0.0006 | 3.52 |
| 77 | 5.18 | 0.0170 | 0.0467 | 0.0926 | 0.0007 | 3.35 |
| 78 | 5.23 | 0.0176 | 0.0478 | 0.0946 | 0.0068 | 2.92 |
| 79 | 5.30 | 0.0183 | 0.0506 | 0.1004 | 0.0005 | 3.11 |
| 80 | 5.30 | 0.0190 | 0.0517 | 0.1024 | 0.0020 | 2.96 |
| 81 | 5.38 | 0.0217 | 0.0588 | 0.1163 | 0.0021 | 2.62 |
| 82 | 5.40 | 0.0135 | 0.0365 | 0.0723 | 0.0017 | 4.16 |
| 83 | 5.44 | 0.0190 | 0.0512 | 0.1012 | 0.0051 | 2.83 |
| 84 | 5.50 | 0.0198 | 0.0538 | 0.1066 | 0.0003 | 2.94 |
| 85 | 5.50 | 0.0173 | 0.0478 | 0.0949 | 0.0003 | 3.31 |
| 86 | 5.54 | 0.0217 | 0.0583 | 0.1153 | 0.0158 | 2.15 |
| 87 | 5.71 | 0.0191 | 0.0512 | 0.1013 | 0.0012 | 3.03 |
| 88 | 5.75 | 0.0315 | 0.0847 | 0.1674 | 0.0002 | 1.88 |
| 89 | 5.82 | 0.0254 | 0.0676 | 0.1334 | 0.0001 | 2.35 |
| 90 | 5.93 | 0.0255 | 0.0678 | 0.1339 | 0.0000 | 2.35 |
| 91 | 5.96 | 0.0229 | 0.0609 | 0.1202 | 0.0002 | 2.61 |
| 92 | 6.04 | 0.0343 | 0.0907 | 0.1791 | 0.0000 | 1.75 |
| 93 | 6.05 | 0.0362 | 0.0954 | 0.1883 | 0.0003 | 1.66 |
| 94 | 6.18 | 0.0274 | 0.0719 | 0.1419 | 0.0000 | 2.21 |
| 95 | 6.29 | 0.0262 | 0.0685 | 0.1349 | 0.0000 | 2.32 |
| 96 | 6.35 | 0.0252 | 0.0656 | 0.1293 | 0.0000 | 2.42 |
| 97 | 6.41 | 0.0245 | 0.0638 | 0.1257 | 0.0000 | 2.49 |
| 98 | 6.51 | 0.0240 | 0.0621 | 0.1222 | 0.0000 | 2.56 |
| 99 | 6.61 | 0.0266 | 0.0687 | 0.1352 | 0.0000 | 2.32 |
| 100 | 6.84 | 0.0293 | 0.0754 | 0.1484 | 0.0000 | 2.11 |
| 101 | 7.27 | 0.0422 | 0.1069 | 0.2099 | 0.0001 | 1.49 |
| 102 | 7.33 | 0.0404 | 0.1020 | 0.2001 | 0.0000 | 1.56 |

Over the whole mesh at 300 K, with the branches numbered by frequency and the means weighted by heat capacity:

| Branch | Mean THz | Heat capacity (kJ/(m³ K)) | Mean speed (km/s) | Mean width (THz) | Particle conductivity (mW/(m K)) |
| --- | --- | --- | --- | --- | --- |
| 1 | 1.45 | 26.2 | 1.310 | 0.0176 | 386.1 |
| 2 | 1.59 | 26.1 | 1.482 | 0.0181 | 337.2 |
| 3 | 1.77 | 26.1 | 1.453 | 0.0195 | 517.1 |
| 4 | 1.88 | 26.2 | 1.178 | 0.0218 | 128.2 |
| 5 | 1.99 | 26.2 | 1.154 | 0.0221 | 184.9 |
| 6 | 2.09 | 26.2 | 0.960 | 0.0235 | 73.8 |
| 7 | 2.17 | 26.2 | 0.919 | 0.0241 | 88.8 |
| 8 | 2.24 | 26.2 | 0.801 | 0.0246 | 55.1 |
| 9 | 2.31 | 26.1 | 0.799 | 0.0251 | 53.2 |
| 10 | 2.37 | 26.1 | 0.813 | 0.0247 | 82.2 |
| 11 | 2.43 | 26.1 | 0.616 | 0.0246 | 41.2 |
| 12 | 2.50 | 26.1 | 0.490 | 0.0255 | 22.5 |
| 13 | 2.55 | 26.1 | 0.408 | 0.0255 | 15.0 |
| 14 | 2.60 | 26.1 | 0.448 | 0.0254 | 19.3 |
| 15 | 2.65 | 26.0 | 0.473 | 0.0244 | 21.0 |
| 16 | 2.70 | 26.0 | 0.424 | 0.0251 | 14.0 |
| 17 | 2.74 | 26.0 | 0.409 | 0.0250 | 12.8 |
| 18 | 2.79 | 26.0 | 0.336 | 0.0247 | 9.8 |
| 19 | 2.82 | 26.0 | 0.333 | 0.0246 | 9.1 |
| 20 | 2.86 | 26.0 | 0.350 | 0.0241 | 10.1 |
| 21 | 2.90 | 26.0 | 0.334 | 0.0241 | 9.6 |
| 22 | 2.94 | 26.0 | 0.295 | 0.0243 | 6.8 |
| 23 | 2.97 | 25.9 | 0.311 | 0.0235 | 7.5 |
| 24 | 3.00 | 25.9 | 0.299 | 0.0234 | 7.3 |
| 25 | 3.04 | 25.9 | 0.251 | 0.0231 | 5.4 |
| 26 | 3.07 | 25.9 | 0.232 | 0.0225 | 5.3 |
| 27 | 3.11 | 25.9 | 0.219 | 0.0225 | 4.2 |
| 28 | 3.14 | 25.9 | 0.285 | 0.0222 | 6.3 |
| 29 | 3.18 | 25.9 | 0.228 | 0.0219 | 4.4 |
| 30 | 3.21 | 25.9 | 0.228 | 0.0223 | 4.1 |
| 31 | 3.24 | 25.9 | 0.231 | 0.0223 | 4.1 |
| 32 | 3.28 | 25.8 | 0.297 | 0.0213 | 6.8 |
| 33 | 3.32 | 25.8 | 0.262 | 0.0210 | 5.4 |
| 34 | 3.35 | 25.8 | 0.279 | 0.0208 | 6.7 |
| 35 | 3.39 | 25.8 | 0.307 | 0.0201 | 7.5 |
| 36 | 3.43 | 25.8 | 0.255 | 0.0202 | 5.7 |
| 37 | 3.46 | 25.8 | 0.272 | 0.0199 | 6.4 |
| 38 | 3.49 | 25.8 | 0.271 | 0.0200 | 6.2 |
| 39 | 3.52 | 25.8 | 0.266 | 0.0198 | 5.9 |
| 40 | 3.56 | 25.7 | 0.254 | 0.0194 | 6.0 |
| 41 | 3.60 | 25.7 | 0.266 | 0.0193 | 6.3 |
| 42 | 3.64 | 25.7 | 0.271 | 0.0192 | 6.3 |
| 43 | 3.69 | 25.7 | 0.259 | 0.0190 | 6.0 |
| 44 | 3.73 | 25.7 | 0.242 | 0.0193 | 5.4 |
| 45 | 3.76 | 25.7 | 0.249 | 0.0189 | 5.7 |
| 46 | 3.80 | 25.6 | 0.264 | 0.0184 | 5.9 |
| 47 | 3.85 | 25.6 | 0.284 | 0.0187 | 7.2 |
| 48 | 3.89 | 25.6 | 0.243 | 0.0184 | 5.8 |
| 49 | 3.93 | 25.6 | 0.247 | 0.0185 | 5.4 |
| 50 | 3.98 | 25.6 | 0.224 | 0.0185 | 4.8 |
| 51 | 4.02 | 25.5 | 0.189 | 0.0184 | 3.4 |
| 52 | 4.05 | 25.5 | 0.202 | 0.0184 | 3.8 |
| 53 | 4.10 | 25.5 | 0.209 | 0.0192 | 4.0 |
| 54 | 4.14 | 25.5 | 0.220 | 0.0200 | 4.0 |
| 55 | 4.19 | 25.5 | 0.206 | 0.0205 | 3.8 |
| 56 | 4.23 | 25.5 | 0.230 | 0.0214 | 4.3 |
| 57 | 4.29 | 25.4 | 0.188 | 0.0227 | 2.5 |
| 58 | 4.34 | 25.4 | 0.189 | 0.0239 | 2.4 |
| 59 | 4.38 | 25.4 | 0.188 | 0.0250 | 2.3 |
| 60 | 4.43 | 25.4 | 0.198 | 0.0264 | 2.4 |
| 61 | 4.47 | 25.3 | 0.170 | 0.0273 | 1.7 |
| 62 | 4.53 | 25.3 | 0.210 | 0.0272 | 2.7 |
| 63 | 4.57 | 25.3 | 0.224 | 0.0292 | 3.1 |
| 64 | 4.62 | 25.3 | 0.208 | 0.0316 | 2.3 |
| 65 | 4.67 | 25.2 | 0.215 | 0.0323 | 2.3 |
| 66 | 4.73 | 25.2 | 0.180 | 0.0332 | 1.6 |
| 67 | 4.77 | 25.2 | 0.161 | 0.0345 | 1.3 |
| 68 | 4.81 | 25.2 | 0.153 | 0.0357 | 1.1 |
| 69 | 4.84 | 25.2 | 0.157 | 0.0395 | 1.0 |
| 70 | 4.89 | 25.1 | 0.200 | 0.0394 | 1.7 |
| 71 | 4.94 | 25.1 | 0.193 | 0.0405 | 1.7 |
| 72 | 4.99 | 25.1 | 0.214 | 0.0396 | 2.0 |
| 73 | 5.05 | 25.0 | 0.195 | 0.0386 | 1.5 |
| 74 | 5.09 | 25.0 | 0.184 | 0.0420 | 1.6 |
| 75 | 5.14 | 25.0 | 0.173 | 0.0412 | 1.2 |
| 76 | 5.19 | 25.0 | 0.172 | 0.0435 | 1.0 |
| 77 | 5.24 | 24.9 | 0.145 | 0.0472 | 0.7 |
| 78 | 5.27 | 24.9 | 0.150 | 0.0505 | 0.7 |
| 79 | 5.32 | 24.9 | 0.128 | 0.0510 | 0.7 |
| 80 | 5.35 | 24.9 | 0.109 | 0.0518 | 0.3 |
| 81 | 5.40 | 24.9 | 0.133 | 0.0556 | 0.5 |
| 82 | 5.44 | 24.8 | 0.082 | 0.0538 | 0.2 |
| 83 | 5.47 | 24.8 | 0.114 | 0.0532 | 0.4 |
| 84 | 5.50 | 24.8 | 0.089 | 0.0552 | 0.2 |
| 85 | 5.56 | 24.8 | 0.128 | 0.0538 | 0.7 |
| 86 | 5.60 | 24.7 | 0.136 | 0.0602 | 0.6 |
| 87 | 5.70 | 24.7 | 0.081 | 0.0612 | 0.2 |
| 88 | 5.78 | 24.6 | 0.121 | 0.0718 | 0.4 |
| 89 | 5.85 | 24.6 | 0.065 | 0.0750 | 0.1 |
| 90 | 5.92 | 24.6 | 0.140 | 0.0730 | 0.5 |
| 91 | 6.00 | 24.5 | 0.163 | 0.0735 | 0.7 |
| 92 | 6.05 | 24.5 | 0.066 | 0.0818 | 0.1 |
| 93 | 6.10 | 24.4 | 0.132 | 0.0767 | 0.4 |
| 94 | 6.19 | 24.4 | 0.121 | 0.0839 | 0.4 |
| 95 | 6.30 | 24.3 | 0.175 | 0.0696 | 0.7 |
| 96 | 6.45 | 24.2 | 0.111 | 0.0745 | 0.5 |
| 97 | 6.51 | 24.2 | 0.175 | 0.0753 | 0.9 |
| 98 | 6.63 | 24.1 | 0.222 | 0.0759 | 1.5 |
| 99 | 6.73 | 24.0 | 0.198 | 0.0833 | 1.0 |
| 100 | 6.82 | 24.0 | 0.140 | 0.0836 | 0.3 |
| 101 | 7.18 | 23.7 | 0.148 | 0.0954 | 0.3 |
| 102 | 7.21 | 23.7 | 0.187 | 0.0949 | 0.5 |

The heat capacity comes to 2.59 MJ/(m³ K), and the last column to 2.34 W/(m K). The mean mode moves at 0.31 km/s and has a width of 0.035 THz, against a mean spacing between branches of 7.33/102 = 0.072 THz. Weighted by the particle conductivity, the median speed is 2.07 km/s, the median lifetime 11 ps and the median mean free path 24 nm.

#### The conductivity

Conductivities are in W/(m K). x, y and z are the Cartesian axes in which the conventional cell's unit vectors are a = (−1.000, 0.000, 0.000), b = (0.000, 1.000, 0.000), c = (0.334, 0.000, −0.943).

| T (K) | xx | yy | zz | yz | xz | xy | Mean as particles | Mean between branches | Mean in total | Width ÷ frequency, capped at 100%, mean by heat capacity |
| --- | --- | --- | --- | --- | --- | --- | --- | --- | --- | --- |
| 50 | 24.718 | 32.167 | 21.059 | 0.000 | 0.405 | 0.000 | 25.947 | 0.034 | 25.981 | 0.1% |
| 100 | 7.975 | 10.406 | 6.786 | 0.000 | 0.115 | 0.000 | 8.256 | 0.133 | 8.389 | 0.2% |
| 150 | 4.927 | 6.436 | 4.194 | 0.000 | 0.073 | 0.000 | 4.977 | 0.209 | 5.186 | 0.4% |
| 200 | 3.671 | 4.787 | 3.128 | 0.000 | 0.057 | 0.000 | 3.598 | 0.264 | 3.862 | 0.5% |
| 300 | 2.547 | 3.293 | 2.175 | 0.000 | 0.044 | 0.000 | 2.336 | 0.335 | 2.672 | 0.8% |
| 400 | 2.024 | 2.590 | 1.732 | 0.000 | 0.038 | 0.000 | 1.736 | 0.379 | 2.115 | 1.1% |
| 500 | 1.720 | 2.177 | 1.475 | 0.000 | 0.034 | 0.000 | 1.383 | 0.407 | 1.791 | 1.4% |
| 600 | 1.520 | 1.905 | 1.306 | 0.000 | 0.032 | 0.000 | 1.150 | 0.426 | 1.577 | 1.7% |
| 750 | 1.320 | 1.633 | 1.137 | 0.000 | 0.029 | 0.000 | 0.919 | 0.445 | 1.363 | 2.1% |
| 900 | 1.186 | 1.450 | 1.025 | 0.000 | 0.027 | 0.000 | 0.765 | 0.455 | 1.220 | 2.5% |

At 300 K the principal values are 2.17, 2.55 and 3.29, and the terms between branches give 13% of the mean. From 300 to 600 K the mean goes as T to the power −0.76, where particles with a classical heat capacity would give −1. The value at 50 K hangs on few modes, and is the least sure.

With the heat capacity C, the mean conductivity gives the diffusivity κ/C, which sets how fast a change of temperature spreads, and the effusivity √(κC), which sets how much heat a surface takes up.

| T (K) | κ (W/(m K)) | C (MJ/(m³ K)) | Diffusivity (mm²/s) | Effusivity (W √s/(m² K)) |
| --- | --- | --- | --- | --- |
| 100 | 8.39 | 1.94 | 4.33 | 4030 |
| 300 | 2.67 | 2.59 | 1.03 | 2630 |
| 600 | 1.58 | 2.67 | 0.591 | 2050 |

#### Which phonons carry it

| Frequency (THz) | Particle conductivity at 300 K (mW/(m K)) |
| --- | --- |
| 0.00 to 0.37 | 0.0 |
| 0.37 to 0.73 | 232.4 |
| 0.73 to 1.10 | 472.0 |
| 1.10 to 1.47 | 439.7 |
| 1.47 to 1.83 | 373.0 |
| 1.83 to 2.20 | 291.3 |
| 2.20 to 2.57 | 186.5 |
| 2.57 to 2.93 | 100.3 |
| 2.93 to 3.30 | 59.2 |
| 3.30 to 3.67 | 61.7 |
| 3.67 to 4.03 | 49.3 |
| 4.03 to 4.40 | 26.8 |
| 4.40 to 4.77 | 16.8 |
| 4.77 to 5.13 | 11.5 |
| 5.13 to 5.50 | 6.1 |
| 5.50 to 5.87 | 2.2 |
| 5.87 to 6.23 | 2.0 |
| 6.23 to 6.60 | 2.8 |
| 6.60 to 6.97 | 2.1 |
| 6.97 to 7.34 | 0.9 |

| Mean free path up to (nm) | Share of the particle conductivity |
| --- | --- |
| 0.48 | 0.2% |
| 0.96 | 1.0% |
| 1.9 | 3.9% |
| 3.9 | 11.7% |
| 7.7 | 21.8% |
| 15 | 39.1% |
| 31 | 55.1% |
| 62 | 73.9% |
| 124 | 88.8% |

Walls a distance L apart add a rate of about v/L to each mode. This is the mean conductivity with them, taking the terms between branches as unchanged, beside that of an isotopically pure crystal.

| T (K) | Large crystal | L = 10 nm | L = 30 nm | L = 100 nm | L = 1,000 nm | No isotopes |
| --- | --- | --- | --- | --- | --- | --- |
| 100 | 8.39 | 1.38 | 2.56 | 4.28 | 7.24 | 8.44 |
| 300 | 2.67 | 1.15 | 1.60 | 2.08 | 2.57 | 2.68 |
| 600 | 1.58 | 0.974 | 1.20 | 1.39 | 1.55 | 1.58 |

#### Convergence

At 300 K, as means over directions in W/(m K):

| Run | Wave vectors | Range of the constants (Å) | As particles | Between branches | Total |
| --- | --- | --- | --- | --- | --- |
| Main | 165 | 5.35 | 2.336 | 0.335 | 2.672 |
| Coarser mesh | 48 | 5.35 | 1.876 | 0.361 | 2.237 |
| Coarser mesh and shorter range | 48 | 4.39 | 2.193 | 0.349 | 2.542 |

The bar below also uses the test against r²SCAN+rVV10 that was made for the thermal expansion, in which the potential's harmonic forces were 1.02 times DFT's, and its anharmonic ones 0.97 times.

The runs' differences give an error bar on the mean at 300 K. Where the finer mesh gives more, what a mesh misses is taken to go as its spacing. The particle part goes as the harmonic constants to the power 3.5, over the square of the cubic ones, and the coherence roughly as the root of the harmonic ones. Scaling each set to match DFT's forces gives the last two rows.

| Source | Arithmetic | Change (W/(m K)) |
| --- | --- | --- |
| Mesh, carried on to an endless one | (2.672 − 2.237)/(∛(165/48) − 1) | 0.854 |
| Range of the constants | 2.542 − 2.237 | 0.305 |
| The potential against DFT, in the particle part | 2.336 × (0.97²/1.02^3.5 − 1) | −0.285 |
| The potential against DFT, in the coherence | 0.335 × (1/√1.02 − 1) | −0.003 |

The root of the sum of their squares is 0.951 W/(m K).

A finite mesh misses the longest sound waves, and relaxation times treat collisions that keep the crystal momentum as if they resisted the flow. Both tend to make the value too low, and leaving out four-phonon scattering and defects makes it too high.

### The polymorph's values

| T (K) | Mean over directions (W/(m K)) | Share from coherence between branches | Spread among orderings |
| --- | --- | --- | --- |
| 100 | 8.47 | 2% | 0.081 |
| 200 | 3.88 | 6% | 0.022 |
| 300 | 2.68 | 12% | 0.0073 |
| 600 | 1.57 | 26% | 0.0054 |
| 900 | 1.21 | 36% | 0.0085 |

At 300 K the mean is 2.7 ± 1.0 W/(m K). That bar is the mean's alone, and covers the mesh and the range of the third-order constants, and the potential's difference from DFT. It doesn't cover the harmonic supercell's size, four-phonon scattering, the shift of frequencies with temperature or defects, which may matter more.

At 300 K ordering F2-1 conducts 2.51, 3.33 and 2.26 W/(m K) along its conventional axes a, b and c. Half of its particle part comes from mean free paths under 27 nm, and grains of 30 nm would bring the average over the orderings down to 1.59 W/(m K).

The error bar is the weighted mean of the orderings' own, which are 1.082 for ordering F2-1 and 0.951 for ordering F2-31. In ordering F2-1 a coarser mesh changes the value at 300 K by −19%, so it isn't converged to better than that. This is the lattice's part alone. If it is a metal, as in the DFT that relaxed it, the electrons carry heat too and scatter the phonons, and both are left out. In ordering F2-31 a coarser mesh changes the value at 300 K by −16%, so it isn't converged to better than that. The potential has no spins, so magnetic order, its heat capacity and its coupling to the lattice are left out. The values are for a perfect crystal, and assume that the phase survives at each temperature.



## Powder patterns and thermal motion of polymorph F2

DFT here is VASP in r²SCAN+rVV10.

The phonons here are calculated in the learned interatomic potential that was used for the structure search.

A powder pattern is how a laboratory would recognise the phase. The lines' places follow from the cell by Bragg's law, λ = 2d sin θ, and their strengths from the structure factor F = Σ f·exp(−2π² g·U·g)·exp(2πi g·r), summed over the atoms. Here g is the reciprocal vector of length 1/d, r an atom's place, U its tensor of mean square displacements, and f its scattering strength. For X-rays f starts at the atomic number and falls with sin θ/λ, and for neutrons it's a fixed length, which doesn't grow with the atomic number. Both come from standard tables for neutral, natural atoms. The wavelength is set to λ = 1.5406 Å (copper Kα₁) throughout.

Polymorph F2 is an ensemble of orderings. Patterns were simulated for ordering F2-1 (Pm, 34 atoms) and ordering F2-31 (Pm, 34 atoms), which stand for 51% and 48% of its weight at 300 K, each for itself and for any uncalculated orderings that are assigned to it. The drawn pattern is their sum with those weights. Each is a periodic ordering, so disorder within a crystal isn't included.

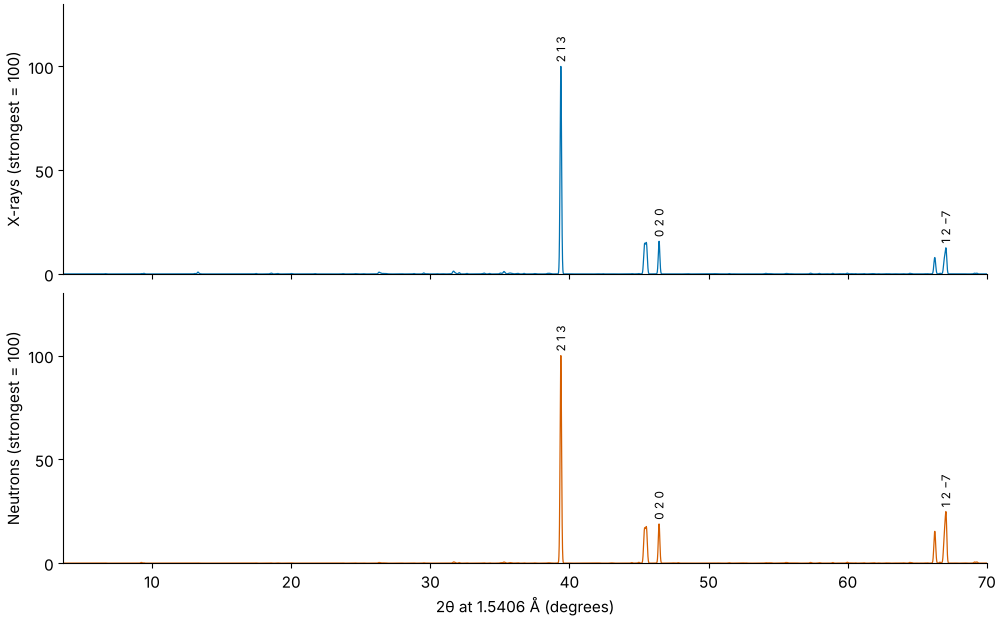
The calculated powder pattern of ordering F2-1 and ordering F2-31, added by their weights as separate crystallites, for X-rays (top) and neutrons (bottom). Lines are given a full width of 0.12°, and some strong peaks are labelled, in the conventional cell of ordering F2-1, by the reflection that adds the most at their top.

### Ordering F2-1

DFT's static cell, in Pm, has a = 10.145, b = 3.895 and c = 14.045 Å, with α = 90.0°, β = 109.4° and γ = 90.0°. The thermal strain comes from the learned potential's phonons in twelve strained cells. To first order it is the elastic compliance times Σ E·γ/V, where E is a mode's energy with its zero-point part, γ its Grüneisen tensor and V the volume. At 300 K that gives 0.25%, 0.27% and 0.26% along a, b and c. The cell then has a = 10.170, b = 3.906 and c = 14.081 Å, with α = 90.0°, β = 109.4° and γ = 90.0°, which is 0.8% larger in volume. The fractional coordinates are left as DFT's.

#### Thermal motion

An atom of mass m has U = Σ E·e·e*/(m·ω²), averaged over the mesh's wave vectors and summed over the branches, where E is a mode's energy with its zero-point part and e the atom's part of its eigenvector. These come from the learned potential's harmonic phonons, on a mesh of 16×6×4. A finite mesh misses a little of the longest waves' motion. At 300 K the distinct sites have the following, in Å², with B = 8π²U for the mean.

| Element and Wyckoff letter | x | y | z | Least U | Middle | Greatest | Mean U | B |
| --- | --- | --- | --- | --- | --- | --- | --- | --- |
| Tc b | 0.5736 | 0.5000 | 0.9326 | 0.0031 | 0.0036 | 0.0037 | 0.0035 | 0.27 |
| Tc a | 0.3974 | 0.0000 | 0.9061 | 0.0031 | 0.0031 | 0.0036 | 0.0033 | 0.26 |
| Tc a | 0.1058 | 0.0000 | 0.4507 | 0.0030 | 0.0033 | 0.0034 | 0.0032 | 0.25 |
| Tc b | 0.4846 | 0.5000 | 0.3567 | 0.0031 | 0.0034 | 0.0035 | 0.0033 | 0.26 |
| Tc a | 0.6628 | 0.0000 | 0.3857 | 0.0029 | 0.0031 | 0.0033 | 0.0031 | 0.25 |
| Tc b | 0.2863 | 0.5000 | 0.4740 | 0.0032 | 0.0032 | 0.0038 | 0.0034 | 0.27 |
| Tc a | 0.5492 | 0.0000 | 0.7983 | 0.0031 | 0.0033 | 0.0036 | 0.0033 | 0.26 |
| Tc b | 0.1207 | 0.5000 | 0.5767 | 0.0032 | 0.0034 | 0.0035 | 0.0034 | 0.27 |
| Gd a | 0.0295 | 0.0000 | 0.1488 | 0.0031 | 0.0035 | 0.0035 | 0.0034 | 0.27 |
| Gd a | 0.9707 | 0.0000 | 0.8503 | 0.0032 | 0.0034 | 0.0035 | 0.0034 | 0.27 |
| Pt a | 0.4520 | 0.0000 | 0.2159 | 0.0030 | 0.0033 | 0.0038 | 0.0034 | 0.27 |
| Pt a | 0.2683 | 0.0000 | 0.3316 | 0.0032 | 0.0037 | 0.0043 | 0.0037 | 0.29 |
| Pt b | 0.6485 | 0.5000 | 0.2441 | 0.0030 | 0.0034 | 0.0038 | 0.0034 | 0.27 |
| Pt b | 0.0010 | 0.5000 | 0.0003 | 0.0037 | 0.0039 | 0.0046 | 0.0040 | 0.32 |
| Pt b | 0.1866 | 0.5000 | 0.8816 | 0.0035 | 0.0038 | 0.0039 | 0.0037 | 0.30 |
| Pt b | 0.8067 | 0.5000 | 0.1164 | 0.0038 | 0.0041 | 0.0044 | 0.0041 | 0.32 |
| Pt a | 0.8485 | 0.0000 | 0.2710 | 0.0032 | 0.0035 | 0.0045 | 0.0037 | 0.30 |
| Pt a | 0.2193 | 0.0000 | 0.0327 | 0.0034 | 0.0037 | 0.0038 | 0.0037 | 0.29 |
| Pt b | 0.2517 | 0.5000 | 0.1820 | 0.0036 | 0.0039 | 0.0047 | 0.0041 | 0.32 |
| Pt a | 0.7785 | 0.0000 | 0.9669 | 0.0033 | 0.0038 | 0.0039 | 0.0037 | 0.29 |
| Pt b | 0.0597 | 0.5000 | 0.3049 | 0.0034 | 0.0035 | 0.0039 | 0.0036 | 0.28 |
| Pt b | 0.4119 | 0.5000 | 0.0510 | 0.0031 | 0.0035 | 0.0041 | 0.0035 | 0.28 |
| Pt a | 0.6039 | 0.0000 | 0.0831 | 0.0034 | 0.0035 | 0.0038 | 0.0036 | 0.28 |
| Pt b | 0.9419 | 0.5000 | 0.6949 | 0.0037 | 0.0039 | 0.0048 | 0.0041 | 0.33 |
| Pt b | 0.7450 | 0.5000 | 0.8211 | 0.0033 | 0.0036 | 0.0037 | 0.0035 | 0.28 |
| Pt a | 0.1521 | 0.0000 | 0.7307 | 0.0033 | 0.0038 | 0.0041 | 0.0037 | 0.29 |
| Pt a | 0.3283 | 0.0000 | 0.6139 | 0.0029 | 0.0032 | 0.0034 | 0.0031 | 0.25 |
| Pt b | 0.3541 | 0.5000 | 0.7637 | 0.0030 | 0.0030 | 0.0036 | 0.0032 | 0.26 |
| Pt b | 0.8867 | 0.5000 | 0.4140 | 0.0030 | 0.0036 | 0.0038 | 0.0034 | 0.27 |
| Pt b | 0.5279 | 0.5000 | 0.6449 | 0.0031 | 0.0035 | 0.0036 | 0.0034 | 0.27 |
| Pt b | 0.7071 | 0.5000 | 0.5263 | 0.0030 | 0.0034 | 0.0036 | 0.0034 | 0.26 |
| Pt a | 0.7305 | 0.0000 | 0.6753 | 0.0034 | 0.0035 | 0.0043 | 0.0038 | 0.30 |
| Pt a | 0.9189 | 0.0000 | 0.5509 | 0.0030 | 0.0034 | 0.0038 | 0.0034 | 0.27 |
| Pt a | 0.4983 | 0.0000 | 0.4954 | 0.0028 | 0.0031 | 0.0036 | 0.0032 | 0.25 |

| T (K) | Mean U of Tc | Mean U of Gd | Mean U of Pt |
| --- | --- | --- | --- |
| 0 | 0.0010 | 0.0008 | 0.0008 |
| 100 | 0.0014 | 0.0013 | 0.0014 |
| 200 | 0.0023 | 0.0023 | 0.0025 |
| 300 | 0.0033 | 0.0034 | 0.0036 |
| 400 | 0.0043 | 0.0044 | 0.0048 |
| 600 | 0.0064 | 0.0066 | 0.0071 |
| 900 | 0.0096 | 0.0099 | 0.0106 |

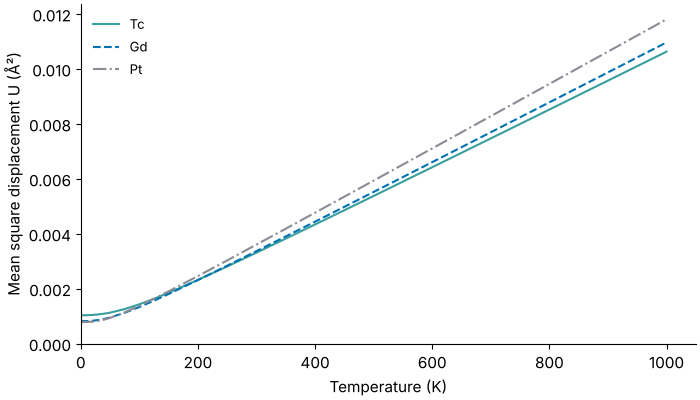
The harmonic mean square displacement along one direction in ordering F2-1, averaged over directions and over each element's atoms. What remains at 0 K is zero-point motion.

#### The strongest X-ray line, worked through

For 2 1 3, d = 2.2861 Å, so 2θ = 39.38° and sin θ/λ = 0.2187 per Å. Each element's sum is over its atoms in the calculated cell of 34, and holds their phases and thermal factors.

| Element | f (electrons) | Sum, real part | Imaginary part |
| --- | --- | --- | --- |
| Tc | 32.97 | −7.708 | −0.011 |
| Gd | 51.33 | −1.973 | 0.014 |
| Pt | 64.77 | −23.300 | 0.046 |

Adding f times each sum gives |F| = 1864.6 electrons. The line's strength is |F|² times the number of equivalent reflections, 4, times the Lorentz and polarisation factor (1 + cos²2θ)/(sin²θ·cos θ) = 14.9. Neutrons have the same form without the factor 1 + cos²2θ.

#### Lines

From 2θ = 3.1° to 70°, 18 distinct reflections reach 1% of the strongest for X-rays or for neutrons. Reflections that overlap are listed apart.

| h k l | d (Å) | 2θ (°) | Equivalents | X-ray F (electrons) | X-ray strength (strongest = 100) | Neutron F (fm) | Neutron strength (strongest = 100) |
| --- | --- | --- | --- | --- | --- | --- | --- |
| 0 0 2 | 6.6406 | 13.32 | 2 | 105.9 | 1.6 | 5.6 | 0.2 |
| 1 0 2 | 4.7686 | 18.59 | 2 | 132.0 | 1.2 | 8.5 | 0.2 |
| 1 1 1 | 3.3844 | 26.31 | 4 | 190.6 | 2.5 | 17.9 | 0.8 |
| 2 1 1 | 2.8271 | 31.62 | 4 | 183.1 | 1.6 | 17.1 | 0.5 |
| 1 0 −5 | 2.8114 | 31.80 | 2 | 265.7 | 1.6 | 29.5 | 0.8 |
| 2 1 −3 | 2.7869 | 32.09 | 4 | 176.7 | 1.4 | 19.2 | 0.6 |
| 3 1 −2 | 2.5421 | 35.28 | 4 | 192.8 | 1.4 | 19.4 | 0.6 |
| 4 0 −1 | 2.5103 | 35.74 | 2 | 271.7 | 1.3 | 34.2 | 0.8 |
| 2 1 3 | 2.2861 | 39.38 | 4 | 1864.6 | 100.0 | 288.9 | 100.0 |
| 3 1 −4 | 2.2853 | 39.40 | 4 | 1858.1 | 99.2 | 287.8 | 99.2 |
| 5 0 −1 | 1.9949 | 45.43 | 2 | 1737.9 | 31.5 | 280.0 | 36.5 |
| 1 0 −7 | 1.9914 | 45.51 | 2 | 1755.6 | 32.1 | 283.4 | 37.3 |
| 0 2 0 | 1.9529 | 46.46 | 2 | 1798.4 | 32.1 | 292.5 | 38.3 |
| 4 0 6 | 1.4098 | 66.24 | 2 | 1460.1 | 9.5 | 268.5 | 18.5 |
| 6 0 −8 | 1.4090 | 66.28 | 2 | 1439.8 | 9.3 | 264.2 | 17.9 |
| 5 2 −1 | 1.3955 | 67.01 | 4 | 1489.0 | 19.4 | 275.0 | 38.1 |
| 1 2 −7 | 1.3943 | 67.07 | 4 | 1504.3 | 19.7 | 278.3 | 39.0 |
| 6 1 2 | 1.3583 | 69.10 | 4 | 311.9 | 0.8 | 51.6 | 1.3 |

### Ordering F2-31

DFT's static cell, in Pm, has a = 10.122, b = 3.898 and c = 14.090 Å, with α = 90.0°, β = 109.5° and γ = 90.0°. The thermal strain comes from the learned potential's phonons in twelve strained cells. To first order it is the elastic compliance times Σ E·γ/V, where E is a mode's energy with its zero-point part, γ its Grüneisen tensor and V the volume. At 300 K that gives 0.24%, 0.28% and 0.26% along a, b and c. The cell then has a = 10.146, b = 3.909 and c = 14.126 Å, with α = 90.0°, β = 109.5° and γ = 90.0°, which is 0.8% larger in volume. The fractional coordinates are left as DFT's.

#### Thermal motion

An atom of mass m has U = Σ E·e·e*/(m·ω²), averaged over the mesh's wave vectors and summed over the branches, where E is a mode's energy with its zero-point part and e the atom's part of its eigenvector. These come from the learned potential's harmonic phonons, on a mesh of 16×6×4. A finite mesh misses a little of the longest waves' motion. At 300 K the distinct sites have the following, in Å², with B = 8π²U for the mean.

| Element and Wyckoff letter | x | y | z | Least U | Middle | Greatest | Mean U | B |
| --- | --- | --- | --- | --- | --- | --- | --- | --- |
| Tc a | 0.5736 | 0.0000 | 0.9313 | 0.0031 | 0.0037 | 0.0038 | 0.0035 | 0.28 |
| Pt b | 0.4553 | 0.5000 | 0.2173 | 0.0035 | 0.0036 | 0.0041 | 0.0037 | 0.29 |
| Pt b | 0.2631 | 0.5000 | 0.3311 | 0.0033 | 0.0035 | 0.0038 | 0.0035 | 0.28 |
| Pt a | 0.6506 | 0.0000 | 0.2414 | 0.0032 | 0.0035 | 0.0037 | 0.0034 | 0.27 |
| Pt a | 0.0015 | 0.0000 | 0.0005 | 0.0037 | 0.0038 | 0.0045 | 0.0040 | 0.31 |
| Pt a | 0.1858 | 0.0000 | 0.8815 | 0.0035 | 0.0037 | 0.0039 | 0.0037 | 0.29 |
| Pt a | 0.8096 | 0.0000 | 0.1140 | 0.0040 | 0.0041 | 0.0046 | 0.0042 | 0.34 |
| Pt b | 0.8488 | 0.5000 | 0.2739 | 0.0030 | 0.0032 | 0.0043 | 0.0035 | 0.28 |
| Tc b | 0.3987 | 0.5000 | 0.9075 | 0.0031 | 0.0032 | 0.0037 | 0.0033 | 0.26 |
| Gd b | 0.0308 | 0.5000 | 0.1487 | 0.0031 | 0.0036 | 0.0036 | 0.0034 | 0.27 |
| Pt b | 0.2201 | 0.5000 | 0.0308 | 0.0034 | 0.0037 | 0.0040 | 0.0037 | 0.29 |
| Pt a | 0.2512 | 0.0000 | 0.1783 | 0.0040 | 0.0041 | 0.0048 | 0.0043 | 0.34 |
| Pt b | 0.7793 | 0.5000 | 0.9665 | 0.0033 | 0.0038 | 0.0039 | 0.0037 | 0.29 |
| Pt a | 0.0538 | 0.0000 | 0.3091 | 0.0031 | 0.0035 | 0.0041 | 0.0035 | 0.28 |
| Pt a | 0.4154 | 0.0000 | 0.0529 | 0.0031 | 0.0036 | 0.0041 | 0.0036 | 0.28 |
| Pt b | 0.6068 | 0.5000 | 0.0838 | 0.0035 | 0.0035 | 0.0038 | 0.0036 | 0.29 |
| Gd b | 0.9705 | 0.5000 | 0.8507 | 0.0032 | 0.0034 | 0.0035 | 0.0033 | 0.26 |
| Tc b | 0.1066 | 0.5000 | 0.4478 | 0.0030 | 0.0033 | 0.0038 | 0.0034 | 0.27 |
| Pt a | 0.9344 | 0.0000 | 0.6958 | 0.0036 | 0.0036 | 0.0043 | 0.0038 | 0.30 |
| Pt a | 0.7456 | 0.0000 | 0.8210 | 0.0034 | 0.0036 | 0.0039 | 0.0036 | 0.29 |
| Pt b | 0.1518 | 0.5000 | 0.7334 | 0.0035 | 0.0036 | 0.0041 | 0.0037 | 0.30 |
| Pt a | 0.4745 | 0.0000 | 0.3606 | 0.0032 | 0.0033 | 0.0038 | 0.0034 | 0.27 |
| Tc b | 0.6838 | 0.5000 | 0.3924 | 0.0030 | 0.0033 | 0.0039 | 0.0034 | 0.27 |
| Pt b | 0.3314 | 0.5000 | 0.6135 | 0.0032 | 0.0034 | 0.0035 | 0.0033 | 0.26 |
| Pt a | 0.3555 | 0.0000 | 0.7660 | 0.0030 | 0.0032 | 0.0037 | 0.0033 | 0.26 |
| Tc a | 0.8635 | 0.0000 | 0.4120 | 0.0030 | 0.0033 | 0.0040 | 0.0034 | 0.27 |
| Pt a | 0.5283 | 0.0000 | 0.6424 | 0.0033 | 0.0035 | 0.0039 | 0.0036 | 0.28 |
| Tc a | 0.7125 | 0.0000 | 0.5230 | 0.0032 | 0.0035 | 0.0035 | 0.0034 | 0.27 |
| Pt b | 0.7272 | 0.5000 | 0.6737 | 0.0033 | 0.0038 | 0.0042 | 0.0038 | 0.30 |
| Tc a | 0.2818 | 0.0000 | 0.4707 | 0.0030 | 0.0032 | 0.0033 | 0.0032 | 0.25 |
| Tc b | 0.5498 | 0.5000 | 0.7986 | 0.0032 | 0.0034 | 0.0038 | 0.0035 | 0.27 |
| Pt b | 0.9126 | 0.5000 | 0.5495 | 0.0028 | 0.0028 | 0.0037 | 0.0031 | 0.25 |
| Pt a | 0.1174 | 0.0000 | 0.5823 | 0.0030 | 0.0032 | 0.0036 | 0.0033 | 0.26 |
| Pt b | 0.5083 | 0.5000 | 0.4977 | 0.0030 | 0.0034 | 0.0038 | 0.0034 | 0.27 |

| T (K) | Mean U of Tc | Mean U of Pt | Mean U of Gd |
| --- | --- | --- | --- |
| 0 | 0.0010 | 0.0008 | 0.0008 |
| 100 | 0.0015 | 0.0014 | 0.0013 |
| 200 | 0.0024 | 0.0025 | 0.0023 |
| 300 | 0.0034 | 0.0036 | 0.0034 |
| 400 | 0.0044 | 0.0048 | 0.0045 |
| 600 | 0.0066 | 0.0071 | 0.0067 |
| 900 | 0.0098 | 0.0107 | 0.0100 |

#### The strongest X-ray line, worked through

For 2 1 3, d = 2.2855 Å, so 2θ = 39.39° and sin θ/λ = 0.2188 per Å. Each element's sum is over its atoms in the calculated cell of 34, and holds their phases and thermal factors.

| Element | f (electrons) | Sum, real part | Imaginary part |
| --- | --- | --- | --- |
| Tc | 32.97 | 7.683 | −0.058 |
| Pt | 64.77 | 23.272 | 0.051 |
| Gd | 51.33 | 1.973 | 0.005 |

Adding f times each sum gives |F| = 1861.8 electrons. The line's strength is |F|² times the number of equivalent reflections, 4, times the Lorentz and polarisation factor (1 + cos²2θ)/(sin²θ·cos θ) = 14.9. Neutrons have the same form without the factor 1 + cos²2θ.

#### Lines

From 2θ = 3.1° to 70°, 21 distinct reflections reach 1% of the strongest for X-rays or for neutrons. Reflections that overlap are listed apart.

| h k l | d (Å) | 2θ (°) | Equivalents | X-ray F (electrons) | X-ray strength (strongest = 100) | Neutron F (fm) | Neutron strength (strongest = 100) |
| --- | --- | --- | --- | --- | --- | --- | --- |
| 0 0 2 | 6.6572 | 13.29 | 2 | 123.0 | 2.1 | 5.8 | 0.2 |
| 1 1 2 | 3.0228 | 29.53 | 4 | 144.5 | 1.1 | 13.6 | 0.4 |
| 2 1 1 | 2.8248 | 31.65 | 4 | 205.0 | 2.0 | 18.2 | 0.6 |
| 1 0 −5 | 2.8203 | 31.70 | 2 | 350.6 | 2.9 | 39.6 | 1.4 |
| 2 1 −3 | 2.7899 | 32.06 | 4 | 163.6 | 1.2 | 17.2 | 0.5 |
| 3 1 −2 | 2.5405 | 35.30 | 4 | 271.4 | 2.7 | 28.9 | 1.2 |
| 4 0 −1 | 2.5032 | 35.84 | 2 | 248.3 | 1.1 | 30.4 | 0.7 |
| 1 0 −6 | 2.3406 | 38.43 | 2 | 263.0 | 1.1 | 33.6 | 0.7 |
| 3 1 −4 | 2.2873 | 39.36 | 4 | 1854.6 | 99.4 | 287.2 | 99.3 |
| 2 1 3 | 2.2855 | 39.39 | 4 | 1861.8 | 100.0 | 288.5 | 100.0 |
| 1 0 −7 | 1.9976 | 45.36 | 2 | 1749.9 | 32.2 | 282.4 | 37.4 |
| 5 0 −1 | 1.9891 | 45.57 | 2 | 1731.5 | 31.2 | 279.1 | 36.2 |
| 0 2 0 | 1.9544 | 46.42 | 2 | 1798.7 | 32.3 | 292.4 | 38.5 |
| 1 2 −5 | 1.6064 | 57.31 | 4 | 298.0 | 1.1 | 38.9 | 1.0 |
| 1 1 8 | 1.4443 | 64.46 | 4 | 335.2 | 1.1 | 48.5 | 1.3 |
| 6 0 −8 | 1.4103 | 66.21 | 2 | 1428.4 | 9.2 | 262.2 | 17.7 |
| 4 0 6 | 1.4087 | 66.30 | 2 | 1451.3 | 9.4 | 266.9 | 18.3 |
| 4 1 −9 | 1.4025 | 66.63 | 4 | 387.0 | 1.3 | 58.9 | 1.8 |
| 1 2 −7 | 1.3970 | 66.93 | 4 | 1498.9 | 19.7 | 277.3 | 39.0 |
| 5 2 −1 | 1.3941 | 67.08 | 4 | 1484.1 | 19.3 | 274.1 | 37.9 |
| 6 1 2 | 1.3551 | 69.29 | 4 | 302.2 | 0.7 | 48.5 | 1.1 |

### Limits

Texture, absorption, anomalous scattering and diffuse scattering are left out. Each ordering is periodic, so lines that come only from its order would be weaker, broader or absent in a disordered sample. The neutron pattern is the nuclei's alone, with no magnetic lines. Neutrons are strongly absorbed by natural Gd, and that absorption is left out.

DFT did not finish relaxing ordering F2-1, so its peaks' angles, and their shifts in the learned potential's cell, are for a cell that isn't at DFT's minimum.

## Local structure and the atoms' vibrations of polymorph F2

The phonons here are calculated in the learned interatomic potential that was used for the structure search.

Total scattering and X-ray absorption fine structure see distances between atoms, blurred by vibration. Neighbours tend to move together, so the blur is less than their separate motions would give. For two atoms joined by the unit vector d, the mean square relative displacement is σ² = d·U₁·d + d·U₂·d − 2⟨(d·u₁)(d·u₂)⟩, where U is an atom's own mean square displacement and the last term is summed over all the phonons with their phases.

Polymorph F2 is an ensemble of orderings. This covers ordering F2-1 (Pm, 34 atoms) and ordering F2-31 (Pm, 34 atoms), which stand for 51% and 48% of its weight at 300 K, each for itself and for any uncalculated orderings that are assigned to it.

### Ordering F2-1

The phonons are the learned potential's, from a supercell of 2686 atoms and a mesh of 16×6×4 wave vectors. Distances are those of its static structure, with no thermal expansion.

#### Near contacts

Each row is a set of contacts that symmetry makes equal, in the first shell of its two elements. Two elements are listed if their shortest distance is within 1.25 times the larger of their nearest-neighbour distances. A shell ends at the widest gap in their distances that begins within 1.35 times the shortest. σ² is in Å². The last column is the share of the two atoms' separate motion at 300 K that their moving together removes.

| Pair | Length (Å) | In the primitive cell | σ² at 20 K | σ² at 100 K | σ² at 200 K | σ² at 300 K | σ² at 450 K | σ² at 600 K | Correlation |
| --- | --- | --- | --- | --- | --- | --- | --- | --- | --- |
| Tc–Tc | 2.532 | 1 | 0.0015 | 0.0017 | 0.0024 | 0.0032 | 0.0046 | 0.0061 | 50% |
| Tc–Tc | 2.598 | 1 | 0.0017 | 0.0020 | 0.0029 | 0.0040 | 0.0057 | 0.0075 | 42% |
| Tc–Tc | 2.610 | 2 | 0.0017 | 0.0020 | 0.0030 | 0.0041 | 0.0060 | 0.0079 | 38% |
| Tc–Tc | 2.629 | 2 | 0.0018 | 0.0021 | 0.0032 | 0.0045 | 0.0065 | 0.0085 | 33% |
| Tc–Tc | 2.630 | 2 | 0.0018 | 0.0021 | 0.0032 | 0.0044 | 0.0064 | 0.0085 | 33% |
| Tc–Tc | 2.655 | 2 | 0.0019 | 0.0022 | 0.0034 | 0.0048 | 0.0070 | 0.0092 | 29% |
| Tc–Tc | 2.686 | 2 | 0.0020 | 0.0025 | 0.0039 | 0.0055 | 0.0080 | 0.0106 | 23% |
| Tc–Tc | 2.940 | 1 | 0.0022 | 0.0029 | 0.0046 | 0.0066 | 0.0096 | 0.0128 | 6% |
| Tc–Pt | 2.641 | 1 | 0.0013 | 0.0014 | 0.0021 | 0.0029 | 0.0042 | 0.0055 | 52% |
| Tc–Pt | 2.642 | 1 | 0.0013 | 0.0014 | 0.0021 | 0.0029 | 0.0042 | 0.0056 | 50% |
| Tc–Pt | 2.649 | 1 | 0.0013 | 0.0015 | 0.0021 | 0.0029 | 0.0042 | 0.0056 | 50% |
| Tc–Pt | 2.676 | 1 | 0.0014 | 0.0017 | 0.0025 | 0.0035 | 0.0051 | 0.0068 | 45% |
| Tc–Pt | 2.682 | 1 | 0.0014 | 0.0016 | 0.0024 | 0.0034 | 0.0049 | 0.0064 | 46% |
| Tc–Pt | 2.684 | 1 | 0.0015 | 0.0018 | 0.0027 | 0.0038 | 0.0056 | 0.0074 | 46% |
| Tc–Pt | 2.685 | 1 | 0.0014 | 0.0016 | 0.0025 | 0.0034 | 0.0050 | 0.0066 | 44% |
| Tc–Pt | 2.705 | 1 | 0.0014 | 0.0017 | 0.0027 | 0.0038 | 0.0055 | 0.0073 | 44% |
| Tc–Pt | 2.707 | 1 | 0.0015 | 0.0018 | 0.0028 | 0.0039 | 0.0057 | 0.0075 | 45% |
| Tc–Pt | 2.707 | 1 | 0.0015 | 0.0018 | 0.0028 | 0.0039 | 0.0057 | 0.0075 | 40% |
| Tc–Pt | 2.710 | 1 | 0.0014 | 0.0017 | 0.0027 | 0.0038 | 0.0055 | 0.0072 | 44% |
| Tc–Pt | 2.710 | 2 | 0.0015 | 0.0018 | 0.0028 | 0.0039 | 0.0057 | 0.0076 | 39% |
| Tc–Pt | 2.710 | 2 | 0.0015 | 0.0018 | 0.0027 | 0.0039 | 0.0056 | 0.0074 | 38% |
| Tc–Pt | 2.711 | 1 | 0.0015 | 0.0019 | 0.0029 | 0.0042 | 0.0061 | 0.0080 | 40% |
| Tc–Pt | 2.712 | 2 | 0.0014 | 0.0017 | 0.0027 | 0.0038 | 0.0055 | 0.0072 | 41% |
| Tc–Pt | 2.713 | 1 | 0.0015 | 0.0019 | 0.0030 | 0.0043 | 0.0063 | 0.0083 | 35% |
| Tc–Pt | 2.723 | 2 | 0.0015 | 0.0018 | 0.0028 | 0.0040 | 0.0059 | 0.0077 | 38% |
| Tc–Pt | 2.727 | 1 | 0.0015 | 0.0019 | 0.0030 | 0.0042 | 0.0062 | 0.0082 | 40% |
| Tc–Pt | 2.727 | 2 | 0.0015 | 0.0019 | 0.0031 | 0.0043 | 0.0063 | 0.0084 | 35% |
| Tc–Pt | 2.728 | 2 | 0.0015 | 0.0019 | 0.0030 | 0.0043 | 0.0063 | 0.0083 | 35% |
| Tc–Pt | 2.734 | 2 | 0.0015 | 0.0019 | 0.0029 | 0.0041 | 0.0060 | 0.0079 | 36% |
| Tc–Pt | 2.749 | 2 | 0.0015 | 0.0020 | 0.0031 | 0.0044 | 0.0065 | 0.0085 | 37% |
| Tc–Pt | 2.751 | 2 | 0.0015 | 0.0019 | 0.0030 | 0.0043 | 0.0063 | 0.0083 | 35% |
| Tc–Pt | 2.759 | 2 | 0.0016 | 0.0020 | 0.0032 | 0.0045 | 0.0066 | 0.0088 | 31% |
| Tc–Pt | 2.761 | 2 | 0.0016 | 0.0021 | 0.0033 | 0.0047 | 0.0068 | 0.0090 | 34% |
| Tc–Pt | 2.769 | 1 | 0.0016 | 0.0022 | 0.0036 | 0.0051 | 0.0075 | 0.0099 | 28% |
| Tc–Pt | 2.769 | 2 | 0.0016 | 0.0021 | 0.0033 | 0.0047 | 0.0068 | 0.0090 | 30% |
| Tc–Pt | 2.782 | 2 | 0.0016 | 0.0021 | 0.0033 | 0.0047 | 0.0069 | 0.0091 | 29% |
| Tc–Pt | 2.784 | 1 | 0.0016 | 0.0021 | 0.0035 | 0.0049 | 0.0072 | 0.0096 | 26% |
| Tc–Pt | 2.792 | 2 | 0.0016 | 0.0022 | 0.0035 | 0.0051 | 0.0074 | 0.0098 | 27% |
| Tc–Pt | 2.794 | 1 | 0.0016 | 0.0021 | 0.0034 | 0.0048 | 0.0071 | 0.0094 | 24% |
| Tc–Pt | 2.809 | 2 | 0.0016 | 0.0022 | 0.0035 | 0.0050 | 0.0074 | 0.0097 | 28% |
| Tc–Pt | 2.817 | 2 | 0.0017 | 0.0024 | 0.0039 | 0.0056 | 0.0082 | 0.0108 | 23% |
| Tc–Pt | 2.817 | 1 | 0.0016 | 0.0022 | 0.0037 | 0.0053 | 0.0077 | 0.0102 | 25% |
| Tc–Pt | 2.819 | 1 | 0.0017 | 0.0024 | 0.0040 | 0.0058 | 0.0085 | 0.0113 | 26% |
| Tc–Pt | 2.827 | 2 | 0.0017 | 0.0022 | 0.0036 | 0.0052 | 0.0076 | 0.0101 | 24% |
| Tc–Pt | 2.829 | 1 | 0.0016 | 0.0021 | 0.0034 | 0.0049 | 0.0072 | 0.0095 | 24% |
| Tc–Pt | 2.832 | 1 | 0.0017 | 0.0025 | 0.0041 | 0.0059 | 0.0087 | 0.0115 | 22% |
| Tc–Pt | 2.832 | 2 | 0.0017 | 0.0024 | 0.0039 | 0.0056 | 0.0083 | 0.0109 | 23% |
| Tc–Pt | 2.841 | 1 | 0.0018 | 0.0026 | 0.0043 | 0.0061 | 0.0091 | 0.0120 | 19% |
| Tc–Pt | 2.846 | 2 | 0.0018 | 0.0024 | 0.0040 | 0.0058 | 0.0085 | 0.0113 | 21% |
| Tc–Pt | 2.846 | 2 | 0.0017 | 0.0024 | 0.0040 | 0.0057 | 0.0084 | 0.0111 | 19% |
| Tc–Pt | 2.851 | 2 | 0.0017 | 0.0023 | 0.0037 | 0.0054 | 0.0079 | 0.0104 | 22% |
| Tc–Pt | 2.858 | 1 | 0.0017 | 0.0022 | 0.0036 | 0.0052 | 0.0076 | 0.0100 | 18% |
| Tc–Pt | 2.885 | 2 | 0.0017 | 0.0023 | 0.0038 | 0.0054 | 0.0080 | 0.0106 | 20% |
| Tc–Pt | 2.888 | 1 | 0.0017 | 0.0023 | 0.0037 | 0.0053 | 0.0078 | 0.0103 | 22% |
| Tc–Pt | 2.890 | 1 | 0.0018 | 0.0025 | 0.0042 | 0.0061 | 0.0090 | 0.0119 | 20% |
| Tc–Pt | 2.921 | 1 | 0.0018 | 0.0026 | 0.0044 | 0.0064 | 0.0094 | 0.0125 | 15% |
| Gd–Pt | 2.794 | 2 | 0.0012 | 0.0016 | 0.0026 | 0.0037 | 0.0055 | 0.0072 | 48% |
| Gd–Pt | 2.804 | 2 | 0.0013 | 0.0016 | 0.0026 | 0.0038 | 0.0055 | 0.0073 | 48% |
| Gd–Pt | 2.834 | 1 | 0.0013 | 0.0017 | 0.0028 | 0.0040 | 0.0059 | 0.0078 | 41% |
| Gd–Pt | 2.854 | 2 | 0.0013 | 0.0018 | 0.0029 | 0.0041 | 0.0061 | 0.0081 | 41% |
| Gd–Pt | 2.860 | 2 | 0.0013 | 0.0018 | 0.0030 | 0.0042 | 0.0062 | 0.0083 | 41% |
| Gd–Pt | 2.865 | 2 | 0.0013 | 0.0017 | 0.0028 | 0.0041 | 0.0060 | 0.0079 | 41% |
| Gd–Pt | 2.870 | 1 | 0.0013 | 0.0018 | 0.0029 | 0.0042 | 0.0061 | 0.0081 | 37% |
| Gd–Pt | 2.880 | 1 | 0.0013 | 0.0018 | 0.0029 | 0.0041 | 0.0061 | 0.0080 | 35% |
| Gd–Pt | 2.891 | 1 | 0.0013 | 0.0018 | 0.0030 | 0.0043 | 0.0064 | 0.0084 | 37% |
| Gd–Pt | 2.893 | 2 | 0.0014 | 0.0019 | 0.0032 | 0.0046 | 0.0067 | 0.0089 | 38% |
| Gd–Pt | 2.896 | 2 | 0.0014 | 0.0019 | 0.0032 | 0.0046 | 0.0068 | 0.0089 | 38% |
| Gd–Pt | 2.903 | 1 | 0.0014 | 0.0019 | 0.0032 | 0.0046 | 0.0067 | 0.0089 | 36% |
| Gd–Pt | 2.915 | 2 | 0.0013 | 0.0018 | 0.0030 | 0.0043 | 0.0064 | 0.0085 | 36% |
| Gd–Pt | 2.917 | 1 | 0.0014 | 0.0019 | 0.0032 | 0.0046 | 0.0068 | 0.0091 | 34% |
| Gd–Pt | 2.923 | 1 | 0.0014 | 0.0019 | 0.0032 | 0.0047 | 0.0069 | 0.0091 | 34% |
| Gd–Pt | 2.935 | 1 | 0.0013 | 0.0019 | 0.0031 | 0.0044 | 0.0065 | 0.0086 | 31% |
| Pt–Pt | 2.680 | 1 | 0.0011 | 0.0014 | 0.0021 | 0.0031 | 0.0045 | 0.0059 | 51% |
| Pt–Pt | 2.686 | 2 | 0.0011 | 0.0014 | 0.0022 | 0.0032 | 0.0047 | 0.0062 | 51% |
| Pt–Pt | 2.688 | 2 | 0.0011 | 0.0014 | 0.0023 | 0.0033 | 0.0048 | 0.0064 | 52% |
| Pt–Pt | 2.698 | 1 | 0.0012 | 0.0015 | 0.0025 | 0.0036 | 0.0053 | 0.0070 | 51% |
| Pt–Pt | 2.706 | 1 | 0.0012 | 0.0016 | 0.0026 | 0.0037 | 0.0055 | 0.0072 | 52% |
| Pt–Pt | 2.712 | 1 | 0.0012 | 0.0015 | 0.0025 | 0.0036 | 0.0053 | 0.0070 | 48% |
| Pt–Pt | 2.713 | 2 | 0.0012 | 0.0016 | 0.0026 | 0.0037 | 0.0054 | 0.0072 | 47% |
| Pt–Pt | 2.723 | 2 | 0.0012 | 0.0015 | 0.0025 | 0.0036 | 0.0053 | 0.0070 | 45% |
| Pt–Pt | 2.733 | 2 | 0.0012 | 0.0016 | 0.0027 | 0.0038 | 0.0056 | 0.0074 | 45% |
| Pt–Pt | 2.739 | 2 | 0.0012 | 0.0017 | 0.0028 | 0.0040 | 0.0060 | 0.0079 | 44% |
| Pt–Pt | 2.740 | 1 | 0.0012 | 0.0017 | 0.0028 | 0.0041 | 0.0060 | 0.0080 | 43% |
| Pt–Pt | 2.740 | 2 | 0.0012 | 0.0016 | 0.0026 | 0.0037 | 0.0055 | 0.0073 | 43% |
| Pt–Pt | 2.745 | 2 | 0.0012 | 0.0017 | 0.0027 | 0.0039 | 0.0058 | 0.0077 | 42% |
| Pt–Pt | 2.748 | 2 | 0.0013 | 0.0017 | 0.0029 | 0.0042 | 0.0062 | 0.0082 | 44% |
| Pt–Pt | 2.749 | 2 | 0.0012 | 0.0017 | 0.0028 | 0.0040 | 0.0059 | 0.0078 | 42% |
| Pt–Pt | 2.749 | 1 | 0.0013 | 0.0018 | 0.0030 | 0.0043 | 0.0063 | 0.0084 | 40% |
| Pt–Pt | 2.759 | 2 | 0.0013 | 0.0018 | 0.0030 | 0.0043 | 0.0063 | 0.0083 | 40% |
| Pt–Pt | 2.764 | 2 | 0.0013 | 0.0018 | 0.0030 | 0.0043 | 0.0064 | 0.0085 | 39% |
| Pt–Pt | 2.766 | 1 | 0.0013 | 0.0018 | 0.0031 | 0.0045 | 0.0066 | 0.0087 | 38% |
| Pt–Pt | 2.770 | 2 | 0.0013 | 0.0018 | 0.0030 | 0.0043 | 0.0063 | 0.0084 | 41% |
| Pt–Pt | 2.770 | 1 | 0.0012 | 0.0017 | 0.0028 | 0.0041 | 0.0060 | 0.0080 | 35% |
| Pt–Pt | 2.773 | 1 | 0.0013 | 0.0019 | 0.0032 | 0.0046 | 0.0068 | 0.0090 | 38% |
| Pt–Pt | 2.774 | 1 | 0.0013 | 0.0017 | 0.0029 | 0.0042 | 0.0062 | 0.0082 | 40% |
| Pt–Pt | 2.774 | 1 | 0.0013 | 0.0018 | 0.0031 | 0.0045 | 0.0066 | 0.0087 | 37% |
| Pt–Pt | 2.775 | 1 | 0.0013 | 0.0019 | 0.0032 | 0.0046 | 0.0068 | 0.0090 | 38% |
| Pt–Pt | 2.787 | 1 | 0.0013 | 0.0017 | 0.0029 | 0.0042 | 0.0062 | 0.0081 | 38% |
| Pt–Pt | 2.792 | 2 | 0.0013 | 0.0018 | 0.0030 | 0.0043 | 0.0064 | 0.0085 | 36% |
| Pt–Pt | 2.793 | 2 | 0.0013 | 0.0019 | 0.0032 | 0.0047 | 0.0069 | 0.0091 | 35% |
| Pt–Pt | 2.793 | 1 | 0.0013 | 0.0019 | 0.0031 | 0.0045 | 0.0067 | 0.0089 | 37% |
| Pt–Pt | 2.799 | 2 | 0.0013 | 0.0019 | 0.0032 | 0.0046 | 0.0067 | 0.0089 | 34% |
| Pt–Pt | 2.801 | 2 | 0.0014 | 0.0020 | 0.0034 | 0.0050 | 0.0074 | 0.0098 | 36% |
| Pt–Pt | 2.801 | 2 | 0.0013 | 0.0018 | 0.0030 | 0.0044 | 0.0065 | 0.0086 | 35% |
| Pt–Pt | 2.801 | 1 | 0.0013 | 0.0018 | 0.0030 | 0.0043 | 0.0064 | 0.0085 | 32% |
| Pt–Pt | 2.804 | 2 | 0.0013 | 0.0019 | 0.0033 | 0.0048 | 0.0070 | 0.0093 | 36% |
| Pt–Pt | 2.804 | 2 | 0.0014 | 0.0021 | 0.0035 | 0.0051 | 0.0076 | 0.0100 | 34% |
| Pt–Pt | 2.807 | 2 | 0.0013 | 0.0019 | 0.0033 | 0.0047 | 0.0070 | 0.0092 | 34% |
| Pt–Pt | 2.807 | 2 | 0.0013 | 0.0018 | 0.0030 | 0.0044 | 0.0064 | 0.0085 | 31% |
| Pt–Pt | 2.808 | 2 | 0.0014 | 0.0021 | 0.0036 | 0.0052 | 0.0077 | 0.0102 | 34% |
| Pt–Pt | 2.810 | 2 | 0.0014 | 0.0020 | 0.0034 | 0.0049 | 0.0073 | 0.0096 | 34% |
| Pt–Pt | 2.813 | 1 | 0.0014 | 0.0021 | 0.0036 | 0.0052 | 0.0077 | 0.0103 | 34% |
| Pt–Pt | 2.816 | 2 | 0.0014 | 0.0020 | 0.0035 | 0.0050 | 0.0074 | 0.0098 | 34% |
| Pt–Pt | 2.822 | 2 | 0.0014 | 0.0021 | 0.0036 | 0.0052 | 0.0077 | 0.0102 | 34% |
| Pt–Pt | 2.826 | 2 | 0.0013 | 0.0019 | 0.0033 | 0.0047 | 0.0070 | 0.0092 | 30% |
| Pt–Pt | 2.829 | 1 | 0.0014 | 0.0020 | 0.0035 | 0.0051 | 0.0075 | 0.0099 | 29% |
| Pt–Pt | 2.832 | 1 | 0.0014 | 0.0021 | 0.0036 | 0.0052 | 0.0078 | 0.0103 | 33% |
| Pt–Pt | 2.840 | 2 | 0.0015 | 0.0023 | 0.0039 | 0.0057 | 0.0085 | 0.0112 | 29% |
| Pt–Pt | 2.841 | 1 | 0.0014 | 0.0021 | 0.0037 | 0.0054 | 0.0079 | 0.0105 | 28% |
| Pt–Pt | 2.843 | 1 | 0.0014 | 0.0020 | 0.0034 | 0.0050 | 0.0074 | 0.0098 | 27% |
| Pt–Pt | 2.851 | 2 | 0.0015 | 0.0023 | 0.0039 | 0.0057 | 0.0085 | 0.0113 | 27% |
| Pt–Pt | 2.869 | 2 | 0.0014 | 0.0022 | 0.0038 | 0.0055 | 0.0082 | 0.0109 | 29% |
| Pt–Pt | 2.879 | 2 | 0.0014 | 0.0022 | 0.0037 | 0.0054 | 0.0080 | 0.0106 | 24% |
| Pt–Pt | 2.885 | 1 | 0.0015 | 0.0023 | 0.0040 | 0.0058 | 0.0086 | 0.0114 | 24% |
| Pt–Pt | 2.895 | 2 | 0.0015 | 0.0023 | 0.0041 | 0.0059 | 0.0088 | 0.0117 | 25% |
| Pt–Pt | 2.921 | 2 | 0.0014 | 0.0023 | 0.0039 | 0.0057 | 0.0085 | 0.0112 | 20% |
| Pt–Pt | 2.921 | 1 | 0.0015 | 0.0024 | 0.0042 | 0.0062 | 0.0092 | 0.0122 | 20% |
| Pt–Pt | 2.929 | 1 | 0.0016 | 0.0026 | 0.0045 | 0.0066 | 0.0098 | 0.0131 | 21% |
| Pt–Pt | 2.934 | 1 | 0.0016 | 0.0026 | 0.0045 | 0.0066 | 0.0098 | 0.0130 | 20% |
| Pt–Pt | 2.940 | 1 | 0.0016 | 0.0025 | 0.0044 | 0.0065 | 0.0096 | 0.0128 | 20% |
| Pt–Pt | 2.943 | 1 | 0.0016 | 0.0026 | 0.0047 | 0.0069 | 0.0102 | 0.0136 | 15% |
| Pt–Pt | 2.944 | 1 | 0.0016 | 0.0026 | 0.0046 | 0.0067 | 0.0099 | 0.0131 | 17% |
| Pt–Pt | 2.955 | 1 | 0.0015 | 0.0024 | 0.0042 | 0.0062 | 0.0092 | 0.0122 | 19% |
| Pt–Pt | 2.983 | 1 | 0.0017 | 0.0029 | 0.0052 | 0.0077 | 0.0114 | 0.0152 | 10% |
| Pt–Pt | 3.000 | 1 | 0.0016 | 0.0026 | 0.0047 | 0.0068 | 0.0101 | 0.0135 | 13% |
| Pt–Pt | 3.041 | 1 | 0.0017 | 0.0029 | 0.0051 | 0.0075 | 0.0111 | 0.0148 | 8% |

Where a shell is narrow, a measurement sees its thermal σ² and the static variance of its lengths added together. By kind, and split at any gap of over 0.2 Å, these are:

| Pair | Contacts in the primitive cell | Mean length (Å) | Static variance (Å²) | Thermal σ² at 20 K (Å²) | At 300 K | Range of lengths (Å) | Range of σ² at 300 K |
| --- | --- | --- | --- | --- | --- | --- | --- |
| Tc–Tc from 2.53 Å | 12 | 2.629 | 0.0016 | 0.0018 | 0.0045 | 2.532 to 2.686 | 0.0032 to 0.0055 |
| Tc–Tc from 2.94 Å | 1 | 2.940 | 0.0000 | 0.0022 | 0.0066 | 2.940 to 2.940 | 0.0066 to 0.0066 |
| Tc–Pt | 70 | 2.770 | 0.0043 | 0.0016 | 0.0047 | 2.641 to 2.921 | 0.0029 to 0.0064 |
| Gd–Pt | 24 | 2.871 | 0.0017 | 0.0013 | 0.0042 | 2.794 to 2.935 | 0.0037 to 0.0047 |
| Pt–Pt | 97 | 2.806 | 0.0055 | 0.0013 | 0.0048 | 2.680 to 3.041 | 0.0031 to 0.0077 |

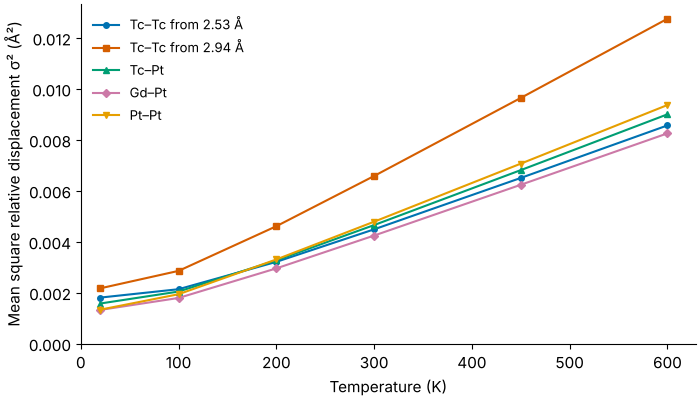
The mean σ² of each kind of near contact in ordering F2-1. A stiff bond has a small value that rises slowly.

#### Pair distribution

Every pair within 13.5 Å adds a Gaussian of variance σ² at its distance. With ρᵢⱼ(r) the pairs of two elements per Å and per atom, each counted from both of its atoms, ρ the atoms per Å³ and w an element's weight, G(r) = Σ wᵢ·wⱼ·ρᵢⱼ(r)/(⟨w⟩²·r) − 4πr·ρ. Here ρ = 1/15.351. For X-rays w is taken as the atomic number, and for neutrons it is the natural element's scattering length in pymatgen's table. At 300 K, in 1/Å²:

| r (Å) | X-rays | neutrons |
| --- | --- | --- |
| 1.20 | −0.98 | −0.98 |
| 1.30 | −1.06 | −1.06 |
| 1.40 | −1.15 | −1.15 |
| 1.50 | −1.23 | −1.23 |
| 1.60 | −1.31 | −1.31 |
| 1.70 | −1.39 | −1.39 |
| 1.80 | −1.47 | −1.47 |
| 1.90 | −1.56 | −1.56 |
| 2.00 | −1.64 | −1.64 |
| 2.10 | −1.72 | −1.72 |
| 2.20 | −1.80 | −1.80 |
| 2.30 | −1.88 | −1.88 |
| 2.40 | −1.96 | −1.95 |
| 2.50 | −1.87 | −1.78 |
| 2.60 | 0.22 | 0.63 |
| 2.70 | 9.45 | 9.92 |
| 2.80 | 14.02 | 13.77 |
| 2.90 | 7.01 | 6.50 |
| 3.00 | 0.10 | −0.07 |
| 3.10 | −2.15 | −2.18 |
| 3.20 | −2.58 | −2.58 |
| 3.30 | −2.70 | −2.70 |
| 3.40 | −2.78 | −2.78 |
| 3.50 | −2.86 | −2.86 |
| 3.60 | −2.81 | −2.80 |
| 3.70 | −2.18 | −2.17 |
| 3.80 | −0.23 | −0.22 |
| 3.90 | 1.67 | 1.67 |
| 4.00 | 0.34 | 0.28 |
| 4.10 | −1.41 | −1.43 |
| 4.20 | −2.70 | −2.68 |
| 4.30 | −3.25 | −3.25 |
| 4.40 | −3.53 | −3.53 |
| 4.50 | −3.34 | −3.31 |
| 4.60 | −0.98 | −0.78 |
| 4.70 | 5.74 | 6.14 |
| 4.80 | 11.11 | 11.11 |
| 4.90 | 8.58 | 8.28 |
| 5.00 | 2.36 | 2.21 |
| 5.10 | −1.96 | −2.02 |
| 5.20 | −3.82 | −3.84 |
| 5.30 | −3.72 | −3.69 |
| 5.40 | −1.30 | −1.21 |
| 5.50 | 1.08 | 1.18 |
| 5.60 | 1.37 | 1.30 |
| 5.70 | −0.79 | −0.83 |
| 5.80 | −3.05 | −3.06 |
| 5.90 | −3.95 | −3.96 |
| 6.00 | −2.67 | −2.68 |
| 6.10 | 2.79 | 2.87 |
| 6.20 | 7.16 | 7.04 |
| 6.30 | 3.47 | 3.34 |
| 6.40 | −0.63 | −0.62 |
| 6.50 | −3.11 | −3.07 |
| 6.60 | −4.05 | −3.98 |
| 6.70 | −2.94 | −2.87 |
| 6.80 | −2.30 | −2.32 |
| 6.90 | −2.86 | −2.92 |
| 7.00 | −3.87 | −3.88 |
| 7.10 | −3.42 | −3.36 |
| 7.20 | 2.56 | 2.70 |
| 7.30 | 11.53 | 11.53 |
| 7.40 | 12.22 | 12.04 |
| 7.50 | 5.68 | 5.63 |
| 7.60 | −0.82 | −0.75 |
| 7.70 | −3.91 | −3.85 |
| 7.80 | −3.85 | −3.88 |
| 7.90 | −4.44 | −4.46 |
| 8.00 | −5.17 | −5.16 |

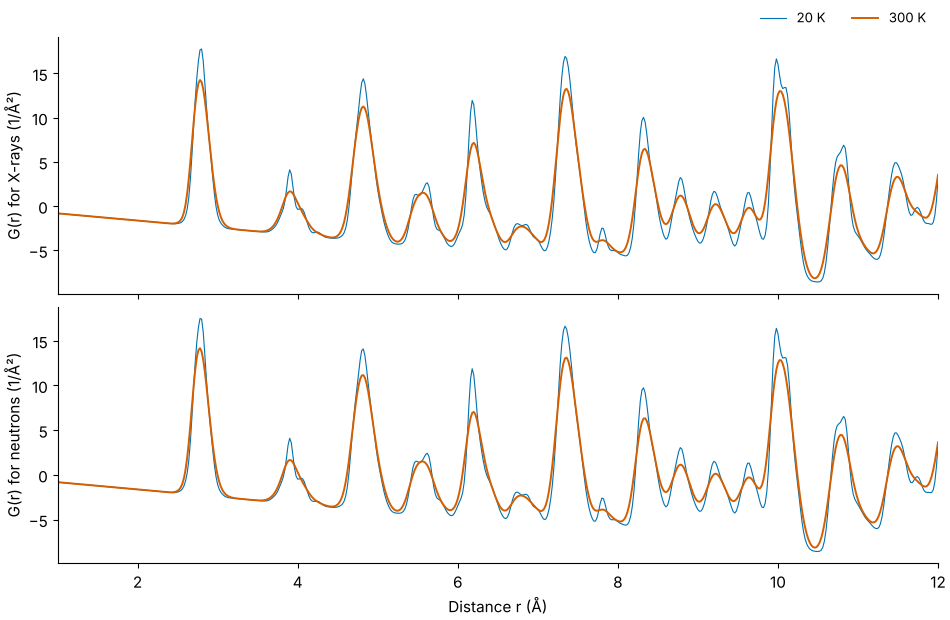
The reduced pair distribution function of ordering F2-1 at 20 and 300 K, weighted for X-rays and for neutrons. The peaks' widths come from harmonic vibration alone, with no instrument's blur.

#### Kinetic energies and isotopes

An atom's kinetic energy K is half of its share of every mode's energy, and its mean force constant is its mass times its mean square angular frequency. K exceeds the classical 3kT/2 by an amount that, when hot, goes as the force constant over the mass, so among one element's sites the stiffest draws the heavy isotopes most. Modes too soft to count elsewhere are given their classical energy here. For a nominal isotope one unit heavier than the element's mean mass m, whether or not it has one, ln β = (K/kT − 3/2)/(m + 1), to first order in the mass. For the first site below at 300 K that is (41.253/25.852 − 1.5)/(97.91 + 1) = 0.97×10⁻³. Between two phases at equilibrium the difference of their 1000 ln β is the vibrational part of the fractionation, per thousand. In the heaviest elements the nucleus's size matters more.

| Element | Atoms | Nearest neighbour (Å) | K at 20 K (meV) | K at 300 K | K at 600 K | Force constant (N/m) | 1000 ln β at 300 K | At 600 K |
| --- | --- | --- | --- | --- | --- | --- | --- | --- |
| Tc | 1 | 2.610 | 16.684 | 41.253 | 78.807 | 195 | 0.97 | 0.24 |
| Tc | 1 | 2.532 | 17.259 | 41.429 | 78.897 | 209 | 1.04 | 0.26 |
| Tc | 1 | 2.629 | 17.292 | 41.426 | 78.895 | 209 | 1.04 | 0.26 |
| Tc | 1 | 2.630 | 16.937 | 41.314 | 78.838 | 200 | 0.99 | 0.25 |
| Tc | 1 | 2.630 | 17.782 | 41.578 | 78.973 | 221 | 1.10 | 0.28 |
| Tc | 1 | 2.598 | 16.619 | 41.225 | 78.793 | 193 | 0.96 | 0.24 |
| Tc | 1 | 2.532 | 16.664 | 41.245 | 78.803 | 194 | 0.96 | 0.24 |
| Tc | 1 | 2.598 | 16.353 | 41.137 | 78.748 | 186 | 0.92 | 0.23 |
| Gd | 1 | 2.794 | 13.819 | 40.520 | 78.434 | 219 | 0.43 | 0.11 |
| Gd | 1 | 2.804 | 13.969 | 40.560 | 78.455 | 225 | 0.44 | 0.11 |
| Pt | 1 | 2.641 | 12.161 | 40.159 | 78.252 | 216 | 0.27 | 0.07 |
| Pt | 1 | 2.680 | 11.173 | 39.936 | 78.138 | 180 | 0.23 | 0.06 |
| Pt | 1 | 2.676 | 12.049 | 40.123 | 78.233 | 210 | 0.27 | 0.07 |
| Pt | 1 | 2.794 | 10.700 | 39.845 | 78.093 | 166 | 0.21 | 0.05 |
| Pt | 1 | 2.706 | 11.271 | 39.949 | 78.145 | 183 | 0.23 | 0.06 |
| Pt | 1 | 2.748 | 10.489 | 39.791 | 78.065 | 158 | 0.20 | 0.05 |
| Pt | 1 | 2.733 | 11.182 | 39.932 | 78.136 | 180 | 0.23 | 0.06 |
| Pt | 1 | 2.713 | 11.288 | 39.948 | 78.144 | 182 | 0.23 | 0.06 |
| Pt | 1 | 2.739 | 10.572 | 39.811 | 78.075 | 161 | 0.20 | 0.05 |
| Pt | 1 | 2.713 | 11.214 | 39.933 | 78.137 | 180 | 0.23 | 0.06 |
| Pt | 1 | 2.698 | 11.474 | 39.990 | 78.166 | 189 | 0.24 | 0.06 |
| Pt | 1 | 2.688 | 12.168 | 40.167 | 78.255 | 217 | 0.27 | 0.07 |
| Pt | 1 | 2.684 | 11.846 | 40.087 | 78.215 | 204 | 0.26 | 0.07 |
| Pt | 1 | 2.749 | 10.464 | 39.790 | 78.065 | 158 | 0.20 | 0.05 |
| Pt | 1 | 2.707 | 11.545 | 40.008 | 78.175 | 192 | 0.24 | 0.06 |
| Pt | 1 | 2.745 | 11.070 | 39.903 | 78.122 | 175 | 0.22 | 0.06 |
| Pt | 1 | 2.649 | 12.277 | 40.168 | 78.256 | 217 | 0.27 | 0.07 |
| Pt | 1 | 2.682 | 12.270 | 40.173 | 78.259 | 218 | 0.28 | 0.07 |
| Pt | 1 | 2.686 | 12.321 | 40.200 | 78.272 | 222 | 0.28 | 0.07 |
| Pt | 1 | 2.712 | 11.835 | 40.066 | 78.204 | 201 | 0.25 | 0.06 |
| Pt | 1 | 2.685 | 11.917 | 40.087 | 78.215 | 204 | 0.26 | 0.07 |
| Pt | 1 | 2.759 | 10.972 | 39.883 | 78.112 | 172 | 0.22 | 0.05 |
| Pt | 1 | 2.686 | 11.994 | 40.112 | 78.228 | 208 | 0.26 | 0.07 |
| Pt | 1 | 2.642 | 12.458 | 40.219 | 78.282 | 225 | 0.28 | 0.07 |

### Ordering F2-31

The phonons are the learned potential's, from a supercell of 2686 atoms and a mesh of 16×6×4 wave vectors. Distances are those of its static structure, with no thermal expansion.

#### Near contacts

Each row is a set of contacts that symmetry makes equal, in the first shell of its two elements. Two elements are listed if their shortest distance is within 1.25 times the larger of their nearest-neighbour distances. A shell ends at the widest gap in their distances that begins within 1.35 times the shortest. σ² is in Å². The last column is the share of the two atoms' separate motion at 300 K that their moving together removes.

| Pair | Length (Å) | In the primitive cell | σ² at 20 K | σ² at 100 K | σ² at 200 K | σ² at 300 K | σ² at 450 K | σ² at 600 K | Correlation |
| --- | --- | --- | --- | --- | --- | --- | --- | --- | --- |
| Tc–Tc | 2.545 | 1 | 0.0016 | 0.0017 | 0.0025 | 0.0034 | 0.0049 | 0.0064 | 48% |
| Tc–Tc | 2.584 | 1 | 0.0016 | 0.0019 | 0.0027 | 0.0037 | 0.0054 | 0.0071 | 43% |
| Tc–Tc | 2.607 | 2 | 0.0017 | 0.0020 | 0.0029 | 0.0041 | 0.0059 | 0.0077 | 40% |
| Tc–Tc | 2.638 | 2 | 0.0019 | 0.0023 | 0.0036 | 0.0050 | 0.0073 | 0.0096 | 27% |
| Tc–Tc | 2.652 | 2 | 0.0019 | 0.0023 | 0.0035 | 0.0049 | 0.0072 | 0.0095 | 30% |
| Tc–Tc | 2.661 | 2 | 0.0019 | 0.0024 | 0.0037 | 0.0052 | 0.0076 | 0.0101 | 27% |
| Tc–Tc | 2.692 | 2 | 0.0021 | 0.0026 | 0.0041 | 0.0058 | 0.0085 | 0.0112 | 21% |
| Tc–Tc | 2.962 | 2 | 0.0022 | 0.0030 | 0.0048 | 0.0069 | 0.0101 | 0.0134 | 5% |
| Tc–Pt | 2.632 | 1 | 0.0013 | 0.0014 | 0.0021 | 0.0028 | 0.0041 | 0.0054 | 51% |
| Tc–Pt | 2.649 | 1 | 0.0013 | 0.0015 | 0.0022 | 0.0031 | 0.0044 | 0.0058 | 51% |
| Tc–Pt | 2.659 | 1 | 0.0014 | 0.0016 | 0.0024 | 0.0034 | 0.0049 | 0.0064 | 49% |
| Tc–Pt | 2.661 | 1 | 0.0013 | 0.0015 | 0.0023 | 0.0032 | 0.0046 | 0.0061 | 49% |
| Tc–Pt | 2.664 | 1 | 0.0014 | 0.0017 | 0.0026 | 0.0036 | 0.0052 | 0.0069 | 48% |
| Tc–Pt | 2.678 | 1 | 0.0014 | 0.0017 | 0.0026 | 0.0036 | 0.0052 | 0.0069 | 47% |
| Tc–Pt | 2.680 | 1 | 0.0014 | 0.0017 | 0.0025 | 0.0035 | 0.0051 | 0.0067 | 46% |
| Tc–Pt | 2.681 | 1 | 0.0015 | 0.0018 | 0.0027 | 0.0039 | 0.0056 | 0.0074 | 47% |
| Tc–Pt | 2.685 | 1 | 0.0014 | 0.0016 | 0.0025 | 0.0035 | 0.0051 | 0.0067 | 47% |
| Tc–Pt | 2.685 | 2 | 0.0013 | 0.0016 | 0.0024 | 0.0033 | 0.0048 | 0.0063 | 47% |
| Tc–Pt | 2.691 | 2 | 0.0014 | 0.0018 | 0.0027 | 0.0038 | 0.0055 | 0.0073 | 42% |
| Tc–Pt | 2.699 | 2 | 0.0014 | 0.0017 | 0.0026 | 0.0037 | 0.0054 | 0.0071 | 42% |
| Tc–Pt | 2.703 | 1 | 0.0015 | 0.0018 | 0.0028 | 0.0039 | 0.0057 | 0.0075 | 46% |
| Tc–Pt | 2.703 | 2 | 0.0014 | 0.0017 | 0.0026 | 0.0037 | 0.0054 | 0.0071 | 44% |
| Tc–Pt | 2.711 | 1 | 0.0016 | 0.0020 | 0.0032 | 0.0046 | 0.0067 | 0.0088 | 37% |
| Tc–Pt | 2.713 | 1 | 0.0015 | 0.0018 | 0.0028 | 0.0039 | 0.0057 | 0.0075 | 44% |
| Tc–Pt | 2.714 | 1 | 0.0016 | 0.0020 | 0.0031 | 0.0045 | 0.0065 | 0.0086 | 36% |
| Tc–Pt | 2.716 | 2 | 0.0014 | 0.0018 | 0.0028 | 0.0039 | 0.0058 | 0.0076 | 40% |
| Tc–Pt | 2.719 | 1 | 0.0015 | 0.0019 | 0.0029 | 0.0041 | 0.0060 | 0.0079 | 38% |
| Tc–Pt | 2.724 | 2 | 0.0015 | 0.0019 | 0.0029 | 0.0041 | 0.0060 | 0.0079 | 37% |
| Tc–Pt | 2.725 | 2 | 0.0015 | 0.0018 | 0.0029 | 0.0041 | 0.0059 | 0.0078 | 38% |
| Tc–Pt | 2.726 | 2 | 0.0015 | 0.0019 | 0.0031 | 0.0044 | 0.0064 | 0.0084 | 36% |
| Tc–Pt | 2.731 | 1 | 0.0015 | 0.0018 | 0.0028 | 0.0040 | 0.0058 | 0.0076 | 37% |
| Tc–Pt | 2.733 | 2 | 0.0015 | 0.0019 | 0.0030 | 0.0042 | 0.0061 | 0.0081 | 38% |
| Tc–Pt | 2.748 | 2 | 0.0015 | 0.0019 | 0.0029 | 0.0042 | 0.0061 | 0.0080 | 35% |
| Tc–Pt | 2.753 | 1 | 0.0015 | 0.0020 | 0.0031 | 0.0044 | 0.0065 | 0.0085 | 33% |
| Tc–Pt | 2.755 | 1 | 0.0016 | 0.0020 | 0.0032 | 0.0045 | 0.0066 | 0.0088 | 39% |
| Tc–Pt | 2.758 | 2 | 0.0016 | 0.0021 | 0.0033 | 0.0047 | 0.0069 | 0.0091 | 34% |
| Tc–Pt | 2.761 | 1 | 0.0016 | 0.0020 | 0.0032 | 0.0046 | 0.0067 | 0.0089 | 36% |
| Tc–Pt | 2.780 | 2 | 0.0016 | 0.0022 | 0.0035 | 0.0050 | 0.0073 | 0.0097 | 28% |
| Tc–Pt | 2.790 | 1 | 0.0017 | 0.0022 | 0.0036 | 0.0051 | 0.0075 | 0.0099 | 26% |
| Tc–Pt | 2.792 | 2 | 0.0016 | 0.0022 | 0.0035 | 0.0050 | 0.0073 | 0.0097 | 27% |
| Tc–Pt | 2.798 | 2 | 0.0016 | 0.0022 | 0.0036 | 0.0052 | 0.0076 | 0.0100 | 27% |
| Tc–Pt | 2.807 | 1 | 0.0016 | 0.0021 | 0.0034 | 0.0049 | 0.0071 | 0.0094 | 26% |
| Tc–Pt | 2.813 | 2 | 0.0016 | 0.0022 | 0.0035 | 0.0050 | 0.0073 | 0.0097 | 28% |
| Tc–Pt | 2.815 | 2 | 0.0017 | 0.0023 | 0.0037 | 0.0053 | 0.0077 | 0.0102 | 26% |
| Tc–Pt | 2.820 | 2 | 0.0017 | 0.0024 | 0.0039 | 0.0056 | 0.0082 | 0.0108 | 24% |
| Tc–Pt | 2.826 | 2 | 0.0018 | 0.0024 | 0.0040 | 0.0058 | 0.0085 | 0.0112 | 22% |
| Tc–Pt | 2.827 | 1 | 0.0017 | 0.0025 | 0.0042 | 0.0060 | 0.0088 | 0.0117 | 24% |
| Tc–Pt | 2.833 | 1 | 0.0018 | 0.0024 | 0.0040 | 0.0058 | 0.0085 | 0.0112 | 22% |
| Tc–Pt | 2.840 | 1 | 0.0018 | 0.0026 | 0.0043 | 0.0062 | 0.0092 | 0.0122 | 19% |
| Tc–Pt | 2.843 | 1 | 0.0017 | 0.0023 | 0.0039 | 0.0055 | 0.0081 | 0.0108 | 21% |
| Tc–Pt | 2.857 | 1 | 0.0018 | 0.0026 | 0.0043 | 0.0062 | 0.0091 | 0.0121 | 20% |
| Tc–Pt | 2.862 | 1 | 0.0016 | 0.0022 | 0.0036 | 0.0052 | 0.0076 | 0.0101 | 24% |
| Tc–Pt | 2.863 | 2 | 0.0018 | 0.0025 | 0.0042 | 0.0061 | 0.0090 | 0.0119 | 16% |
| Tc–Pt | 2.880 | 1 | 0.0017 | 0.0023 | 0.0039 | 0.0055 | 0.0081 | 0.0108 | 20% |
| Tc–Pt | 2.887 | 1 | 0.0018 | 0.0025 | 0.0042 | 0.0061 | 0.0089 | 0.0119 | 20% |
| Tc–Pt | 2.895 | 2 | 0.0017 | 0.0024 | 0.0039 | 0.0056 | 0.0083 | 0.0110 | 18% |
| Gd–Pt | 2.797 | 2 | 0.0012 | 0.0016 | 0.0026 | 0.0037 | 0.0055 | 0.0072 | 48% |
| Gd–Pt | 2.807 | 2 | 0.0013 | 0.0016 | 0.0026 | 0.0038 | 0.0055 | 0.0073 | 47% |
| Gd–Pt | 2.847 | 1 | 0.0013 | 0.0017 | 0.0028 | 0.0040 | 0.0059 | 0.0078 | 40% |
| Gd–Pt | 2.849 | 1 | 0.0013 | 0.0017 | 0.0028 | 0.0041 | 0.0060 | 0.0079 | 40% |
| Gd–Pt | 2.851 | 2 | 0.0013 | 0.0017 | 0.0029 | 0.0041 | 0.0060 | 0.0080 | 41% |
| Gd–Pt | 2.855 | 2 | 0.0013 | 0.0017 | 0.0028 | 0.0041 | 0.0060 | 0.0079 | 42% |
| Gd–Pt | 2.861 | 1 | 0.0013 | 0.0017 | 0.0028 | 0.0041 | 0.0060 | 0.0079 | 38% |
| Gd–Pt | 2.877 | 2 | 0.0014 | 0.0019 | 0.0032 | 0.0047 | 0.0069 | 0.0091 | 40% |
| Gd–Pt | 2.880 | 2 | 0.0014 | 0.0019 | 0.0032 | 0.0046 | 0.0068 | 0.0090 | 40% |
| Gd–Pt | 2.905 | 1 | 0.0014 | 0.0019 | 0.0032 | 0.0046 | 0.0067 | 0.0089 | 35% |
| Gd–Pt | 2.907 | 2 | 0.0013 | 0.0018 | 0.0030 | 0.0043 | 0.0063 | 0.0084 | 37% |
| Gd–Pt | 2.914 | 2 | 0.0013 | 0.0018 | 0.0030 | 0.0043 | 0.0063 | 0.0083 | 37% |
| Gd–Pt | 2.914 | 1 | 0.0014 | 0.0019 | 0.0032 | 0.0047 | 0.0069 | 0.0091 | 36% |
| Gd–Pt | 2.917 | 1 | 0.0014 | 0.0019 | 0.0032 | 0.0047 | 0.0069 | 0.0091 | 35% |
| Gd–Pt | 2.924 | 1 | 0.0013 | 0.0018 | 0.0029 | 0.0042 | 0.0062 | 0.0082 | 34% |
| Gd–Pt | 2.938 | 1 | 0.0014 | 0.0019 | 0.0031 | 0.0045 | 0.0067 | 0.0088 | 31% |
| Pt–Pt | 2.685 | 2 | 0.0011 | 0.0014 | 0.0023 | 0.0033 | 0.0048 | 0.0064 | 53% |
| Pt–Pt | 2.697 | 2 | 0.0011 | 0.0015 | 0.0024 | 0.0034 | 0.0050 | 0.0066 | 50% |
| Pt–Pt | 2.717 | 1 | 0.0012 | 0.0015 | 0.0025 | 0.0036 | 0.0052 | 0.0069 | 45% |
| Pt–Pt | 2.718 | 2 | 0.0012 | 0.0016 | 0.0026 | 0.0038 | 0.0055 | 0.0073 | 46% |
| Pt–Pt | 2.722 | 2 | 0.0012 | 0.0016 | 0.0026 | 0.0037 | 0.0055 | 0.0073 | 47% |
| Pt–Pt | 2.724 | 1 | 0.0012 | 0.0017 | 0.0027 | 0.0039 | 0.0058 | 0.0077 | 45% |
| Pt–Pt | 2.725 | 2 | 0.0012 | 0.0016 | 0.0026 | 0.0037 | 0.0054 | 0.0072 | 46% |
| Pt–Pt | 2.731 | 2 | 0.0012 | 0.0016 | 0.0026 | 0.0037 | 0.0055 | 0.0072 | 45% |
| Pt–Pt | 2.734 | 1 | 0.0012 | 0.0017 | 0.0028 | 0.0040 | 0.0059 | 0.0078 | 48% |
| Pt–Pt | 2.735 | 1 | 0.0012 | 0.0017 | 0.0028 | 0.0040 | 0.0059 | 0.0078 | 46% |
| Pt–Pt | 2.745 | 2 | 0.0013 | 0.0017 | 0.0029 | 0.0042 | 0.0062 | 0.0082 | 42% |
| Pt–Pt | 2.749 | 2 | 0.0013 | 0.0018 | 0.0030 | 0.0043 | 0.0063 | 0.0083 | 44% |
| Pt–Pt | 2.754 | 2 | 0.0012 | 0.0017 | 0.0029 | 0.0041 | 0.0061 | 0.0081 | 40% |
| Pt–Pt | 2.762 | 2 | 0.0013 | 0.0019 | 0.0032 | 0.0046 | 0.0068 | 0.0090 | 41% |
| Pt–Pt | 2.764 | 1 | 0.0013 | 0.0019 | 0.0032 | 0.0046 | 0.0069 | 0.0091 | 41% |
| Pt–Pt | 2.766 | 1 | 0.0012 | 0.0017 | 0.0028 | 0.0041 | 0.0060 | 0.0080 | 38% |
| Pt–Pt | 2.767 | 2 | 0.0013 | 0.0018 | 0.0030 | 0.0043 | 0.0064 | 0.0085 | 41% |
| Pt–Pt | 2.770 | 2 | 0.0013 | 0.0018 | 0.0031 | 0.0044 | 0.0065 | 0.0086 | 38% |
| Pt–Pt | 2.772 | 2 | 0.0012 | 0.0017 | 0.0029 | 0.0041 | 0.0061 | 0.0081 | 39% |
| Pt–Pt | 2.772 | 1 | 0.0013 | 0.0019 | 0.0032 | 0.0047 | 0.0069 | 0.0091 | 38% |
| Pt–Pt | 2.774 | 1 | 0.0013 | 0.0019 | 0.0032 | 0.0047 | 0.0069 | 0.0092 | 40% |
| Pt–Pt | 2.775 | 2 | 0.0012 | 0.0017 | 0.0028 | 0.0041 | 0.0060 | 0.0080 | 36% |
| Pt–Pt | 2.778 | 2 | 0.0013 | 0.0018 | 0.0031 | 0.0045 | 0.0066 | 0.0088 | 37% |
| Pt–Pt | 2.782 | 2 | 0.0012 | 0.0017 | 0.0029 | 0.0042 | 0.0061 | 0.0081 | 37% |
| Pt–Pt | 2.783 | 1 | 0.0013 | 0.0019 | 0.0032 | 0.0046 | 0.0068 | 0.0090 | 36% |
| Pt–Pt | 2.783 | 1 | 0.0013 | 0.0018 | 0.0029 | 0.0043 | 0.0063 | 0.0083 | 36% |
| Pt–Pt | 2.791 | 2 | 0.0014 | 0.0020 | 0.0034 | 0.0050 | 0.0073 | 0.0097 | 38% |
| Pt–Pt | 2.791 | 1 | 0.0014 | 0.0020 | 0.0035 | 0.0050 | 0.0074 | 0.0098 | 38% |
| Pt–Pt | 2.793 | 2 | 0.0014 | 0.0020 | 0.0035 | 0.0051 | 0.0075 | 0.0100 | 36% |
| Pt–Pt | 2.795 | 2 | 0.0013 | 0.0019 | 0.0032 | 0.0047 | 0.0069 | 0.0091 | 37% |
| Pt–Pt | 2.799 | 2 | 0.0013 | 0.0019 | 0.0033 | 0.0048 | 0.0070 | 0.0093 | 36% |
| Pt–Pt | 2.800 | 1 | 0.0013 | 0.0019 | 0.0032 | 0.0047 | 0.0069 | 0.0092 | 34% |
| Pt–Pt | 2.808 | 2 | 0.0013 | 0.0019 | 0.0032 | 0.0047 | 0.0069 | 0.0091 | 33% |
| Pt–Pt | 2.808 | 2 | 0.0014 | 0.0020 | 0.0034 | 0.0050 | 0.0073 | 0.0097 | 37% |
| Pt–Pt | 2.809 | 2 | 0.0013 | 0.0019 | 0.0032 | 0.0047 | 0.0069 | 0.0092 | 33% |
| Pt–Pt | 2.812 | 2 | 0.0014 | 0.0020 | 0.0034 | 0.0050 | 0.0074 | 0.0098 | 32% |
| Pt–Pt | 2.815 | 2 | 0.0013 | 0.0019 | 0.0033 | 0.0047 | 0.0070 | 0.0092 | 32% |
| Pt–Pt | 2.819 | 2 | 0.0013 | 0.0019 | 0.0033 | 0.0047 | 0.0070 | 0.0093 | 29% |
| Pt–Pt | 2.820 | 1 | 0.0014 | 0.0020 | 0.0035 | 0.0051 | 0.0075 | 0.0099 | 32% |
| Pt–Pt | 2.826 | 1 | 0.0014 | 0.0020 | 0.0035 | 0.0050 | 0.0075 | 0.0099 | 32% |
| Pt–Pt | 2.833 | 1 | 0.0013 | 0.0019 | 0.0033 | 0.0047 | 0.0070 | 0.0093 | 32% |
| Pt–Pt | 2.844 | 2 | 0.0014 | 0.0022 | 0.0038 | 0.0055 | 0.0081 | 0.0107 | 29% |
| Pt–Pt | 2.846 | 2 | 0.0013 | 0.0019 | 0.0033 | 0.0048 | 0.0070 | 0.0093 | 28% |
| Pt–Pt | 2.859 | 2 | 0.0014 | 0.0021 | 0.0037 | 0.0053 | 0.0079 | 0.0104 | 26% |
| Pt–Pt | 2.860 | 2 | 0.0015 | 0.0023 | 0.0040 | 0.0058 | 0.0086 | 0.0114 | 27% |
| Pt–Pt | 2.869 | 2 | 0.0014 | 0.0022 | 0.0038 | 0.0055 | 0.0082 | 0.0108 | 28% |
| Pt–Pt | 2.870 | 1 | 0.0014 | 0.0022 | 0.0038 | 0.0055 | 0.0081 | 0.0108 | 26% |
| Pt–Pt | 2.876 | 1 | 0.0014 | 0.0020 | 0.0035 | 0.0051 | 0.0075 | 0.0099 | 24% |
| Pt–Pt | 2.882 | 1 | 0.0014 | 0.0022 | 0.0039 | 0.0056 | 0.0083 | 0.0111 | 25% |
| Pt–Pt | 2.887 | 1 | 0.0014 | 0.0022 | 0.0038 | 0.0055 | 0.0081 | 0.0107 | 24% |
| Pt–Pt | 2.889 | 1 | 0.0014 | 0.0022 | 0.0039 | 0.0057 | 0.0084 | 0.0112 | 23% |
| Pt–Pt | 2.889 | 1 | 0.0014 | 0.0021 | 0.0037 | 0.0053 | 0.0079 | 0.0105 | 23% |
| Pt–Pt | 2.891 | 2 | 0.0015 | 0.0023 | 0.0040 | 0.0059 | 0.0087 | 0.0115 | 25% |
| Pt–Pt | 2.892 | 1 | 0.0015 | 0.0024 | 0.0043 | 0.0062 | 0.0092 | 0.0123 | 24% |
| Pt–Pt | 2.896 | 1 | 0.0015 | 0.0025 | 0.0043 | 0.0063 | 0.0094 | 0.0124 | 24% |
| Pt–Pt | 2.902 | 2 | 0.0015 | 0.0024 | 0.0042 | 0.0062 | 0.0092 | 0.0122 | 21% |
| Pt–Pt | 2.914 | 2 | 0.0015 | 0.0024 | 0.0042 | 0.0061 | 0.0090 | 0.0119 | 20% |
| Pt–Pt | 2.918 | 1 | 0.0015 | 0.0024 | 0.0042 | 0.0061 | 0.0091 | 0.0121 | 22% |
| Pt–Pt | 2.941 | 1 | 0.0016 | 0.0026 | 0.0046 | 0.0067 | 0.0100 | 0.0133 | 17% |
| Pt–Pt | 2.951 | 1 | 0.0016 | 0.0025 | 0.0044 | 0.0065 | 0.0096 | 0.0127 | 18% |
| Pt–Pt | 2.970 | 1 | 0.0016 | 0.0026 | 0.0045 | 0.0066 | 0.0098 | 0.0130 | 15% |
| Pt–Pt | 2.989 | 1 | 0.0016 | 0.0026 | 0.0046 | 0.0068 | 0.0100 | 0.0133 | 12% |
| Pt–Pt | 3.011 | 1 | 0.0016 | 0.0027 | 0.0049 | 0.0072 | 0.0107 | 0.0142 | 11% |
| Pt–Pt | 3.076 | 1 | 0.0018 | 0.0032 | 0.0057 | 0.0084 | 0.0126 | 0.0167 | 5% |

Where a shell is narrow, a measurement sees its thermal σ² and the static variance of its lengths added together. By kind, and split at any gap of over 0.2 Å, these are:

| Pair | Contacts in the primitive cell | Mean length (Å) | Static variance (Å²) | Thermal σ² at 20 K (Å²) | At 300 K | Range of lengths (Å) | Range of σ² at 300 K |
| --- | --- | --- | --- | --- | --- | --- | --- |
| Tc–Tc from 2.54 Å | 12 | 2.636 | 0.0017 | 0.0019 | 0.0048 | 2.545 to 2.692 | 0.0034 to 0.0058 |
| Tc–Tc from 2.96 Å | 2 | 2.962 | 0.0000 | 0.0022 | 0.0069 | 2.962 to 2.962 | 0.0069 to 0.0069 |
| Tc–Pt | 68 | 2.759 | 0.0046 | 0.0016 | 0.0046 | 2.632 to 2.895 | 0.0028 to 0.0062 |
| Gd–Pt | 24 | 2.872 | 0.0017 | 0.0013 | 0.0042 | 2.797 to 2.938 | 0.0037 to 0.0047 |
| Pt–Pt | 98 | 2.811 | 0.0055 | 0.0013 | 0.0049 | 2.685 to 3.076 | 0.0033 to 0.0084 |

#### Pair distribution

Every pair within 13.5 Å adds a Gaussian of variance σ² at its distance. With ρᵢⱼ(r) the pairs of two elements per Å and per atom, each counted from both of its atoms, ρ the atoms per Å³ and w an element's weight, G(r) = Σ wᵢ·wⱼ·ρᵢⱼ(r)/(⟨w⟩²·r) − 4πr·ρ. Here ρ = 1/15.358. For X-rays w is taken as the atomic number, and for neutrons it is the natural element's scattering length in pymatgen's table. At 300 K, in 1/Å²:

| r (Å) | X-rays | neutrons |
| --- | --- | --- |
| 1.20 | −0.98 | −0.98 |
| 1.30 | −1.06 | −1.06 |
| 1.40 | −1.15 | −1.15 |
| 1.50 | −1.23 | −1.23 |
| 1.60 | −1.31 | −1.31 |
| 1.70 | −1.39 | −1.39 |
| 1.80 | −1.47 | −1.47 |
| 1.90 | −1.55 | −1.55 |
| 2.00 | −1.64 | −1.64 |
| 2.10 | −1.72 | −1.72 |
| 2.20 | −1.80 | −1.80 |
| 2.30 | −1.88 | −1.88 |
| 2.40 | −1.96 | −1.96 |
| 2.50 | −1.87 | −1.79 |
| 2.60 | 0.27 | 0.72 |
| 2.70 | 9.30 | 9.86 |
| 2.80 | 13.75 | 13.42 |
| 2.90 | 7.28 | 6.70 |
| 3.00 | 0.18 | 0.01 |
| 3.10 | −2.13 | −2.14 |
| 3.20 | −2.56 | −2.56 |
| 3.30 | −2.69 | −2.69 |
| 3.40 | −2.78 | −2.78 |
| 3.50 | −2.85 | −2.85 |
| 3.60 | −2.76 | −2.76 |
| 3.70 | −2.10 | −2.10 |
| 3.80 | −0.35 | −0.36 |
| 3.90 | 1.61 | 1.58 |
| 4.00 | 0.41 | 0.38 |
| 4.10 | −1.40 | −1.41 |
| 4.20 | −2.59 | −2.60 |
| 4.30 | −3.26 | −3.27 |
| 4.40 | −3.53 | −3.53 |
| 4.50 | −3.22 | −3.18 |
| 4.60 | −0.84 | −0.62 |
| 4.70 | 5.31 | 5.74 |
| 4.80 | 10.38 | 10.48 |
| 4.90 | 8.95 | 8.62 |
| 5.00 | 2.61 | 2.44 |
| 5.10 | −1.88 | −1.93 |
| 5.20 | −3.82 | −3.83 |
| 5.30 | −3.60 | −3.59 |
| 5.40 | −1.23 | −1.19 |
| 5.50 | 0.86 | 0.94 |
| 5.60 | 1.24 | 1.23 |
| 5.70 | −0.64 | −0.66 |
| 5.80 | −2.95 | −2.97 |
| 5.90 | −3.93 | −3.95 |
| 6.00 | −2.66 | −2.68 |
| 6.10 | 2.54 | 2.57 |
| 6.20 | 7.21 | 7.12 |
| 6.30 | 3.52 | 3.45 |
| 6.40 | −0.54 | −0.53 |
| 6.50 | −3.04 | −3.01 |
| 6.60 | −3.99 | −3.95 |
| 6.70 | −3.01 | −2.96 |
| 6.80 | −2.51 | −2.50 |
| 6.90 | −2.89 | −2.89 |
| 7.00 | −3.74 | −3.75 |
| 7.10 | −3.22 | −3.20 |
| 7.20 | 2.48 | 2.54 |
| 7.30 | 10.83 | 10.81 |
| 7.40 | 12.39 | 12.29 |
| 7.50 | 6.30 | 6.28 |
| 7.60 | −0.80 | −0.76 |
| 7.70 | −4.05 | −4.06 |
| 7.80 | −3.82 | −3.86 |
| 7.90 | −4.35 | −4.37 |
| 8.00 | −5.20 | −5.18 |

#### Kinetic energies and isotopes

An atom's kinetic energy K is half of its share of every mode's energy, and its mean force constant is its mass times its mean square angular frequency. K exceeds the classical 3kT/2 by an amount that, when hot, goes as the force constant over the mass, so among one element's sites the stiffest draws the heavy isotopes most. Modes too soft to count elsewhere are given their classical energy here. For a nominal isotope one unit heavier than the element's mean mass m, whether or not it has one, ln β = (K/kT − 3/2)/(m + 1), to first order in the mass. For the first site below at 300 K that is (41.263/25.852 − 1.5)/(97.91 + 1) = 0.97×10⁻³. Between two phases at equilibrium the difference of their 1000 ln β is the vibrational part of the fractionation, per thousand. In the heaviest elements the nucleus's size matters more.

| Element | Atoms | Nearest neighbour (Å) | K at 20 K (meV) | K at 300 K | K at 600 K | Force constant (N/m) | 1000 ln β at 300 K | At 600 K |
| --- | --- | --- | --- | --- | --- | --- | --- | --- |
| Tc | 1 | 2.607 | 16.677 | 41.263 | 78.813 | 196 | 0.97 | 0.25 |
| Tc | 1 | 2.545 | 17.258 | 41.429 | 78.897 | 209 | 1.04 | 0.26 |
| Tc | 1 | 2.638 | 17.228 | 41.426 | 78.896 | 209 | 1.04 | 0.26 |
| Tc | 1 | 2.632 | 16.741 | 41.275 | 78.818 | 197 | 0.98 | 0.25 |
| Tc | 1 | 2.584 | 17.317 | 41.470 | 78.919 | 212 | 1.05 | 0.27 |
| Tc | 1 | 2.584 | 16.390 | 41.149 | 78.754 | 187 | 0.93 | 0.23 |
| Tc | 1 | 2.638 | 17.440 | 41.463 | 78.914 | 212 | 1.05 | 0.27 |
| Tc | 1 | 2.545 | 16.439 | 41.184 | 78.772 | 189 | 0.94 | 0.24 |
| Gd | 1 | 2.797 | 13.714 | 40.495 | 78.421 | 216 | 0.42 | 0.11 |
| Gd | 1 | 2.807 | 14.040 | 40.579 | 78.464 | 227 | 0.44 | 0.11 |
| Pt | 1 | 2.722 | 11.333 | 39.965 | 78.153 | 185 | 0.23 | 0.06 |
| Pt | 1 | 2.678 | 11.416 | 39.979 | 78.160 | 187 | 0.24 | 0.06 |
| Pt | 1 | 2.664 | 12.004 | 40.113 | 78.228 | 208 | 0.26 | 0.07 |
| Pt | 1 | 2.797 | 10.811 | 39.865 | 78.103 | 169 | 0.21 | 0.05 |
| Pt | 1 | 2.724 | 11.359 | 39.967 | 78.154 | 185 | 0.23 | 0.06 |
| Pt | 1 | 2.749 | 10.370 | 39.772 | 78.056 | 155 | 0.20 | 0.05 |
| Pt | 1 | 2.716 | 11.655 | 40.036 | 78.189 | 196 | 0.25 | 0.06 |
| Pt | 1 | 2.718 | 11.286 | 39.949 | 78.145 | 183 | 0.23 | 0.06 |
| Pt | 1 | 2.762 | 10.323 | 39.764 | 78.051 | 153 | 0.19 | 0.05 |
| Pt | 1 | 2.714 | 11.252 | 39.941 | 78.141 | 181 | 0.23 | 0.06 |
| Pt | 1 | 2.659 | 11.598 | 40.029 | 78.186 | 195 | 0.25 | 0.06 |
| Pt | 1 | 2.685 | 12.076 | 40.145 | 78.244 | 213 | 0.27 | 0.07 |
| Pt | 1 | 2.681 | 11.834 | 40.087 | 78.215 | 204 | 0.26 | 0.06 |
| Pt | 1 | 2.711 | 10.871 | 39.864 | 78.102 | 169 | 0.21 | 0.05 |
| Pt | 1 | 2.703 | 11.406 | 39.978 | 78.160 | 187 | 0.24 | 0.06 |
| Pt | 1 | 2.754 | 10.952 | 39.875 | 78.108 | 171 | 0.22 | 0.05 |
| Pt | 1 | 2.697 | 11.931 | 40.092 | 78.217 | 205 | 0.26 | 0.07 |
| Pt | 1 | 2.685 | 11.869 | 40.073 | 78.208 | 202 | 0.26 | 0.06 |
| Pt | 1 | 2.649 | 12.280 | 40.187 | 78.266 | 220 | 0.28 | 0.07 |
| Pt | 1 | 2.725 | 11.601 | 40.018 | 78.180 | 193 | 0.24 | 0.06 |
| Pt | 1 | 2.717 | 11.043 | 39.902 | 78.121 | 175 | 0.22 | 0.06 |
| Pt | 1 | 2.632 | 12.673 | 40.278 | 78.312 | 235 | 0.30 | 0.07 |
| Pt | 1 | 2.661 | 11.892 | 40.082 | 78.212 | 203 | 0.26 | 0.06 |
| Pt | 1 | 2.680 | 12.073 | 40.134 | 78.239 | 212 | 0.27 | 0.07 |

### Limits

The motion is harmonic, so the peaks are symmetric. These values have no error bar of their own. The potential has no spins, so magnetic order, its heat capacity and its coupling to the lattice are left out. Neutrons are strongly absorbed by natural Gd, and that absorption is left out.

## Optical properties of GdTc4Pt12 in polymorph F2

Values are weighted means over 2 orderings of this polymorph, ordering F2-1 (Pm) (51%) and ordering F2-31 (Pm) (48%), which together stand for 99% of its weight at 300 K. Each one's share includes the orderings that it stands for, which have no DFT of their own.

### Ordering F2-1 (Pm)

#### Set-up

The cell has 34 atoms, and these vectors in Å, which fix the axes x, y and z and all fractional coordinates: a₁ = (0.0000, -3.8954, 0.0000); a₂ = (-10.1450, 0.0000, -0.0031); a₃ = (4.6727, 0.0000, -13.2449). The ground state is that of r²SCAN+rVV10 in VASP, at 600 eV on a 9×4×3 mesh, with 588 valence electrons. A Hubbard U − J of 2.6 eV on the f shell of Gd is added, as calculated in VASP for this composition, chosen within the range tried to match HSE06's moment, and the structure is kept as it was relaxed, without a U and with the relaxation's own spins. That relaxation ended with no gap. The spins are in the lowest collinear order that was found for a cell of 34 atoms, with all parallel.

```
       N       E                     dE             d eps       ncg     rms          rms(c)
DAV:   1     0.154119718588E+05    0.15412E+05   -0.35364E+05 49680   0.260E+03
DAV:   2     0.835203515546E+03   -0.14577E+05   -0.14185E+05 51312   0.106E+03
DAV:   3    -0.161197450844E+04   -0.24472E+04   -0.23061E+04 63148   0.433E+02
DAV:   4    -0.189449753794E+04   -0.28252E+03   -0.25194E+03 70788   0.157E+02
DAV:   5    -0.192959689464E+04   -0.35099E+02   -0.31946E+02 81480   0.484E+01
DAV:   6    -0.193317756778E+04   -0.35807E+01   -0.33754E+01 89888   0.140E+01    0.433E+02
DAV:   7    -0.152125157904E+04    0.41193E+03   -0.14395E+02 69416   0.430E+01    0.293E+02
DAV:   8    -0.152708884970E+04   -0.58373E+01   -0.80066E+01 69536   0.550E+01    0.123E+02
DAV:   9    -0.153217659928E+04   -0.50877E+01   -0.39915E+01 74324   0.272E+01    0.645E+01
DAV:  10    -0.152480541005E+04    0.73712E+01   -0.16190E+01 67872   0.153E+01    0.359E+01
DAV:  11    -0.152510553898E+04   -0.30013E+00   -0.34577E+00 72608   0.770E+00    0.261E+01
DAV:  12    -0.152477499502E+04    0.33054E+00   -0.17826E+00 71920   0.632E+00    0.168E+01
DAV:  13    -0.152462447835E+04    0.15052E+00   -0.62580E-01 74440   0.366E+00    0.130E+01
DAV:  14    -0.152461072293E+04    0.13755E-01   -0.24018E-01 74128   0.249E+00    0.101E+01
DAV:  15    -0.152455775012E+04    0.52973E-01   -0.32148E-01 69416   0.321E+00    0.641E+00
DAV:  16    -0.152455809273E+04   -0.34262E-03   -0.11348E-01 80512   0.166E+00    0.455E+00
DAV:  17    -0.152455753754E+04    0.55520E-03   -0.25894E-02 80184   0.763E-01    0.228E+00
DAV:  18    -0.152455687533E+04    0.66221E-03   -0.99142E-03 78336   0.421E-01    0.677E-01
DAV:  19    -0.152455657460E+04    0.30073E-03   -0.32091E-03 79104   0.242E-01    0.590E-01
DAV:  20    -0.152455638018E+04    0.19442E-03   -0.12475E-03 77072   0.137E-01    0.444E-01
DAV:  21    -0.152455635077E+04    0.29409E-04   -0.55712E-04 65552   0.810E-02    0.233E-01
DAV:  22    -0.152455636757E+04   -0.16803E-04   -0.23198E-04 71752   0.798E-02    0.107E-01
DAV:  23    -0.152455636171E+04    0.58649E-05   -0.78706E-05 54376   0.519E-02
   1 F= -.15245564E+04 E0= -.15245020E+04  d E =-.108747E+00  mag=    14.1141
```

Its density was then held while many empty bands were found on other meshes. ε₂ is the sum of the squared dipoles of all the vertical transitions at each energy, broadened by Gaussians of 0.2 eV, and ε₁ follows from it by the Kramers–Kronig relation. This treats electrons and holes as independent, so it has no excitons, no local fields and no transitions that need a phonon. These are the optical run's main settings.

```
ENCUT = 600
NBANDS = 457
ISMEAR = 0
SIGMA = 0.2
ISPIN = 2
LDAU = True
LDAUL = -1 3 -1
LDAUU = 0.0 2.6 0.0
METAGGA = R2SCAN
LUSE_VDW = True
BPARAM = 11.95
CPARAM = 0.0093
ICHARG = 11
LOPTICS = True
OMEGAMAX = 120
NEDOS = 12001
CSHIFT = 0.01
```

#### Convergence

Bands cross the Fermi level, so there is no gap, and the free electrons screen light with a plasma energy ωp, which their velocities at the Fermi level set. A run is complete up to its top band's lowest level, measured from the Fermi level, and VASP rounds the number of bands up to suit its processors.

On the 2×2×2 mesh VASP gives this tensor of ωp², in eV²:

```
 plasma frequency squared (from intraband transitions)
       0.000       0.000      -0.000
       0.000       0.000       0.000
      -0.000       0.000       0.000
```

On the 3×2×2 mesh VASP gives this tensor of ωp², in eV²:

```
 plasma frequency squared (from intraband transitions)
       0.000       0.000      -0.000
       0.000       7.955       0.000
      -0.000       0.000       0.000
```

On the 4×2×2 mesh VASP gives this tensor of ωp², in eV²:

```
 plasma frequency squared (from intraband transitions)
       0.000       0.000       0.000
       0.000       5.193       0.000
       0.000       0.000       0.000
```

| Mesh | Distinct points | Bands | Complete to (eV) | ωp² along x (eV²) | Along y | Along z |
| --- | --- | --- | --- | --- | --- | --- |
| 2×2×2 | 8 | 464 | 20.74 | 0.00 | 0.00 | 0.00 |
| 3×2×2 | 8 | 464 | 20.62 | 0.00 | 7.96 | 0.00 |
| 4×2×2 | 12 | 464 | 20.77 | 0.00 | 5.19 | 0.00 |

A metal's sums are rough, so the meshes are averaged. Symmetry cancels the velocity at every point of the 2×2×2 mesh, so its ωp² is left out of the mean, and it takes the others'. The free electrons add −ωp² / (ω (ω + iγ)) to the tensor, with an assumed damping γ of 0.1 eV. VASP's mean ωp² is 2.191 eV², whose root is 1.48 eV. That is rough, and its filling is smeared by 0.2 eV. The calculation of the carriers, which interpolates the bands to a far denser mesh, gave principal plasma energies of 1.165, 1.383 and 2.067 eV. Those are used from here on, along their own axes: 1.165 eV along (0.75, 0.00, -0.66), 1.383 eV along (0.66, 0.00, 0.75) and 2.067 eV along (0.00, 1.00, 0.00).

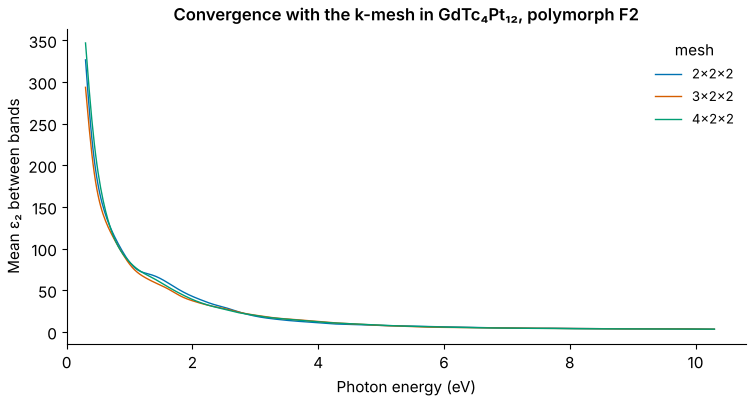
Ordering F2-1 (Pm). The mean ε₂ of transitions between bands on each k-mesh, as calculated, with no shift and no further smoothing.

#### The spectrum

 These are rows of VASP's imaginary part, every 0.1 eV and then every 0.5, on the 4×2×2 mesh, which has only the transitions between bands.

```
  frequency dependent IMAGINARY DIELECTRIC FUNCTION (independent particle, no local field effects) density-density
     E(ev)      X         Y         Z
    0.100000  329.416015  295.758678  311.230748
    0.200000  424.496171  399.345910  413.758962
    0.300000  340.537774  343.043100  357.278404
    0.400000  239.510103  251.050751  274.226071
    0.500000  181.458373  182.998325  209.317450
    0.600000  151.582710  141.245923  160.339471
    0.700000  130.505679  113.871406  127.443187
    0.800000  112.406123   94.101135  109.999631
    0.900000   98.256529   81.345950   99.574867
    1.000000   88.705418   74.807278   88.379099
    1.100000   82.138292   71.850888   76.800000
    1.200000   76.607955   70.227535   68.017570
    1.300000   71.673884   68.618873   62.086931
    1.400000   67.248922   66.049753   57.203468
    1.500000   62.807285   62.187536   52.441655
    1.600000   58.010080   57.680686   48.121691
    1.700000   52.865469   53.437923   44.520622
    1.800000   47.664008   49.755355   41.320225
    1.900000   42.932078   46.337381   38.065890
    2.000000   39.179724   42.952772   34.758000
    2.100000   36.118259   39.839553   31.878670
    2.200000   32.991427   37.343114   29.658479
    2.300000   29.982330   35.276103   27.966343
    2.400000   27.758248   33.132815   26.547637
    2.500000   26.231849   30.704227   25.014037
    2.600000   24.884842   28.095368   23.268381
    2.700000   23.651661   25.542095   21.727867
    2.800000   22.741572   23.181078   20.769113
    2.900000   21.935298   21.012472   20.196389
    3.000000   20.802551   19.173467   19.456159
    3.100000   19.448244   17.799011   18.394879
    3.200000   18.327676   16.768958   17.373614
    3.300000   17.450966   15.892708   16.681677
    3.400000   16.518270   15.069005   16.289290
    3.500000   15.553504   14.241678   16.040476
    3.600000   14.764152   13.424674   15.746161
    3.700000   14.152535   12.763211   15.163451
    3.800000   13.597890   12.367009   14.210835
    3.900000   13.010274   12.100480   13.114709
    4.000000   12.339954   11.737992   12.208472
    4.100000   11.623243   11.253591   11.632014
    4.200000   10.981673   10.777837   11.255204
    4.300000   10.511429   10.354086   10.891525
    4.400000   10.195347    9.933405   10.497775
    4.500000    9.894099    9.539655   10.120866
    4.600000    9.469348    9.219012    9.771549
    4.700000    8.961002    8.927180    9.421471
    4.800000    8.520619    8.618105    9.046680
    4.900000    8.206737    8.285487    8.655116
    5.000000    7.966083    7.940819    8.265351
    5.100000    7.725985    7.610484    7.871966
    5.200000    7.454655    7.270835    7.526351
    5.300000    7.170354    6.909889    7.326017
    5.400000    6.888378    6.621198    7.237533
    5.500000    6.603429    6.465471    7.100055
    5.600000    6.348392    6.355851    6.831047
    5.700000    6.174637    6.194117    6.508112
    5.800000    6.068038    5.996398    6.226956
    5.900000    5.977876    5.817691    5.996816
    6.000000    5.886746    5.661110    5.795035
    6.100000    5.801256    5.502478    5.605593
    6.200000    5.718513    5.340786    5.418750
    6.300000    5.625572    5.187595    5.256884
    6.400000    5.496091    5.041736    5.152419
    6.500000    5.302342    4.912193    5.090740
    6.600000    5.072570    4.831486    5.023317
    6.700000    4.870858    4.807012    4.924375
    6.800000    4.715583    4.785351    4.804887
    6.900000    4.586759    4.715085    4.690440
    7.000000    4.480021    4.621001    4.600695
    7.100000    4.396280    4.547955    4.521377
    7.200000    4.321292    4.487559    4.415093
    7.300000    4.259586    4.428549    4.295028
    7.400000    4.242879    4.395359    4.214166
    7.500000    4.280069    4.391088    4.182454
    7.600000    4.318066    4.359199    4.165679
    7.700000    4.290307    4.245072    4.119307
    7.800000    4.202110    4.082493    4.025286
    7.900000    4.105847    3.965566    3.909908
    8.000000    4.025203    3.939853    3.802860
    8.100000    3.959069    3.973584    3.721929
    8.200000    3.906914    4.004388    3.682892
    8.300000    3.858607    3.986835    3.681254
    8.400000    3.792506    3.932359    3.682405
    8.500000    3.713478    3.882827    3.658767
    8.600000    3.668840    3.834079    3.623199
    8.700000    3.676265    3.751515    3.603755
    8.800000    3.683072    3.655920    3.607188
    8.900000    3.654905    3.595467    3.610226
    9.000000    3.620935    3.565885    3.584563
    9.100000    3.606492    3.551472    3.542308
    9.200000    3.607538    3.572399    3.517947
    9.300000    3.614948    3.632331    3.507808
    9.400000    3.616973    3.700126    3.489101
    9.500000    3.600407    3.763751    3.447219
    9.600000    3.561797    3.825689    3.377982
    9.700000    3.507747    3.850997    3.308060
    9.800000    3.452118    3.798337    3.268051
    9.900000    3.415965    3.677887    3.258701
   10.000000    3.414839    3.539941    3.263749
   10.100000    3.421638    3.435544    3.262953
   10.200000    3.384237    3.380633    3.240320
   10.300000    3.299330    3.351289    3.204865
   10.500000    3.114294    3.250042    3.198421
   11.000000    2.909452    2.852840    3.039465
   11.500000    2.645340    2.544829    2.908621
   12.000000    2.574330    2.291379    2.476970
   12.500000    2.390520    2.231635    2.379122
   13.000000    2.252583    2.151075    2.215438
   13.500000    2.096215    2.172109    2.012572
   14.000000    1.953862    2.082156    1.986374
   14.500000    1.954955    2.014711    1.927922
   15.000000    1.844552    2.054618    1.951033
   15.500000    1.863041    2.054106    1.869749
   16.000000    1.950509    1.893355    1.910654
   16.500000    2.083700    1.915293    1.959436
   17.000000    2.090188    2.161982    2.101742
   17.500000    2.177712    2.341400    2.147658
   18.000000    2.480046    2.613468    2.573364
   18.500000    2.955237    2.993032    3.027966
   19.000000    3.257496    3.190657    3.292393
   19.500000    3.520179    3.247705    3.562699
   20.000000    3.581087    3.243704    3.382182
   20.500000    3.190327    2.958735    3.092864
```

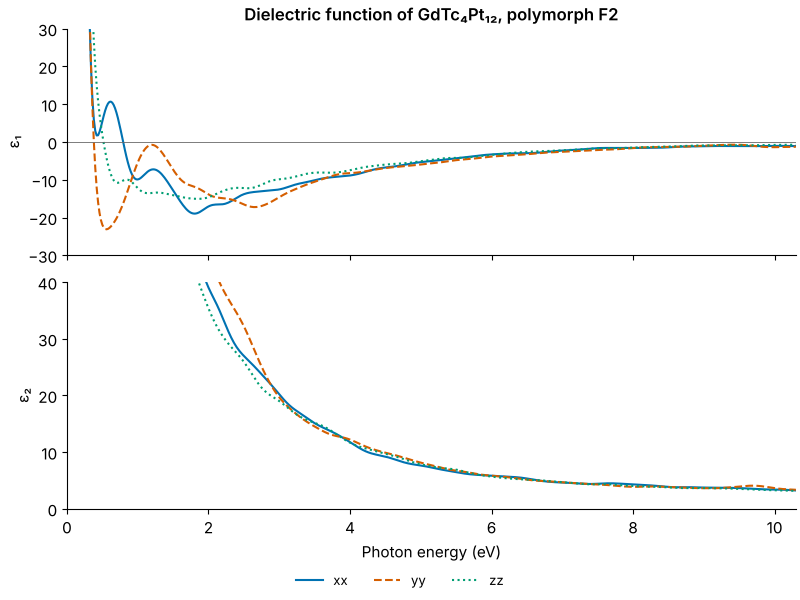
Ordering F2-1 (Pm). The real (top) and imaginary (bottom) diagonal parts of the dielectric tensor from independent transitions in r²SCAN+rVV10+U, with the free electrons' term. It is drawn from 0.1 eV, with the scales cut.

The table gives the tensor that results, in the axes above, each value as a mean over 0.02 eV. The complex index is n + ik = √ε, the absorption coefficient is α = 4πk/λ, and the reflectance face on is |(√ε − 1)/(√ε + 1)|². In the table n, k and α are those of the mean of the tensor's diagonal, and R is the mean over its three principal polarisations.

| Energy (eV) | ε₁ xx | ε₁ yy | ε₁ zz | ε₂ xx | ε₂ yy | ε₂ zz | n | k | α (1/µm) | R (%) |
| --- | --- | --- | --- | --- | --- | --- | --- | --- | --- | --- |
| 0.2 | 212.45 | 182.47 | 220.07 | 427.19 | 428.63 | 386.83 | 18.264 | 11.340 | 22.99 | 85.4 |
| 0.3 | 48.79 | 51.51 | 76.11 | 328.22 | 347.06 | 317.01 | 14.049 | 11.772 | 35.79 | 84.6 |
| 0.4 | 2.93 | -6.84 | 20.17 | 222.23 | 254.60 | 236.58 | 11.029 | 10.781 | 43.71 | 83.1 |
| 0.5 | 5.47 | -21.93 | 1.92 | 164.43 | 188.17 | 184.77 | 9.336 | 9.593 | 48.61 | 81.2 |
| 0.6 | 10.60 | -22.75 | -7.38 | 140.19 | 145.90 | 150.27 | 8.339 | 8.721 | 53.03 | 79.6 |
| 0.7 | 7.74 | -20.23 | -10.77 | 128.46 | 117.69 | 124.04 | 7.612 | 8.105 | 57.51 | 78.3 |
| 0.8 | -0.49 | -16.03 | -10.16 | 117.41 | 97.49 | 106.24 | 7.019 | 7.626 | 61.83 | 77.1 |
| 0.9 | -7.76 | -10.60 | -10.35 | 103.34 | 83.63 | 94.90 | 6.514 | 7.212 | 65.78 | 76.0 |
| 1.0 | -9.93 | -5.44 | -12.21 | 89.33 | 75.26 | 85.40 | 6.109 | 6.820 | 69.13 | 74.8 |
| 1.1 | -8.53 | -1.95 | -13.45 | 79.46 | 70.86 | 76.30 | 5.830 | 6.478 | 72.23 | 73.7 |
| 1.2 | -7.29 | -0.76 | -13.50 | 73.88 | 68.73 | 68.71 | 5.640 | 6.245 | 75.95 | 72.9 |
| 1.3 | -7.85 | -1.83 | -13.41 | 70.40 | 67.23 | 62.89 | 5.458 | 6.123 | 80.67 | 72.5 |
| 1.4 | -9.99 | -4.36 | -13.70 | 67.17 | 65.13 | 58.03 | 5.234 | 6.061 | 86.01 | 72.4 |
| 1.5 | -12.82 | -7.33 | -14.12 | 63.37 | 62.00 | 53.60 | 4.966 | 6.007 | 91.32 | 72.3 |
| 1.6 | -15.68 | -9.80 | -14.51 | 58.85 | 57.97 | 49.53 | 4.674 | 5.931 | 96.19 | 72.3 |
| 1.7 | -18.02 | -11.18 | -14.85 | 53.49 | 53.79 | 45.72 | 4.381 | 5.820 | 100.29 | 72.1 |
| 1.8 | -18.97 | -11.86 | -15.04 | 47.63 | 50.37 | 42.10 | 4.114 | 5.676 | 103.55 | 71.8 |
| 1.9 | -18.28 | -12.74 | -15.02 | 42.52 | 47.61 | 38.64 | 3.888 | 5.520 | 106.30 | 71.5 |
| 2.0 | -17.08 | -13.89 | -14.64 | 39.04 | 44.71 | 35.37 | 3.696 | 5.372 | 108.89 | 71.0 |
| 2.1 | -16.57 | -14.63 | -13.85 | 36.49 | 41.58 | 32.60 | 3.522 | 5.237 | 111.46 | 70.6 |
| 2.2 | -16.49 | -14.86 | -13.01 | 33.70 | 38.82 | 30.49 | 3.361 | 5.108 | 113.89 | 70.2 |
| 2.3 | -15.88 | -15.13 | -12.40 | 30.77 | 36.59 | 28.85 | 3.218 | 4.983 | 116.16 | 69.8 |
| 2.4 | -14.76 | -15.73 | -12.15 | 28.49 | 34.53 | 27.44 | 3.092 | 4.876 | 118.60 | 69.4 |
| 2.5 | -13.83 | -16.54 | -12.22 | 26.97 | 32.21 | 25.92 | 2.960 | 4.791 | 121.40 | 69.3 |
| 2.6 | -13.35 | -17.16 | -12.20 | 25.73 | 29.44 | 24.05 | 2.807 | 4.703 | 123.93 | 69.2 |
| 2.7 | -13.13 | -17.17 | -11.71 | 24.43 | 26.49 | 22.16 | 2.655 | 4.588 | 125.56 | 69.0 |
| 2.8 | -12.96 | -16.62 | -10.88 | 23.07 | 23.79 | 20.73 | 2.527 | 4.458 | 126.51 | 68.6 |
| 2.9 | -12.81 | -15.71 | -10.20 | 21.68 | 21.49 | 19.81 | 2.422 | 4.333 | 127.36 | 68.1 |
| 3.0 | -12.57 | -14.63 | -9.88 | 20.20 | 19.66 | 19.00 | 2.327 | 4.216 | 128.19 | 67.6 |
| 3.1 | -12.07 | -13.59 | -9.66 | 18.79 | 18.28 | 18.04 | 2.241 | 4.098 | 128.77 | 67.1 |
| 3.2 | -11.44 | -12.72 | -9.30 | 17.68 | 17.15 | 17.03 | 2.170 | 3.983 | 129.17 | 66.5 |
| 3.3 | -10.95 | -11.93 | -8.81 | 16.80 | 16.14 | 16.21 | 2.113 | 3.877 | 129.66 | 65.8 |
| 3.4 | -10.57 | -11.19 | -8.38 | 15.93 | 15.27 | 15.62 | 2.063 | 3.782 | 130.32 | 65.1 |
| 3.5 | -10.13 | -10.53 | -8.13 | 15.10 | 14.51 | 15.17 | 2.019 | 3.698 | 131.17 | 64.6 |
| 3.6 | -9.70 | -9.92 | -8.09 | 14.43 | 13.81 | 14.69 | 1.974 | 3.624 | 132.25 | 64.1 |
| 3.7 | -9.42 | -9.28 | -8.14 | 13.86 | 13.23 | 14.02 | 1.926 | 3.558 | 133.42 | 63.7 |
| 3.8 | -9.25 | -8.72 | -8.09 | 13.23 | 12.85 | 13.21 | 1.875 | 3.493 | 134.52 | 63.3 |
| 3.9 | -9.09 | -8.38 | -7.85 | 12.53 | 12.58 | 12.38 | 1.822 | 3.429 | 135.56 | 63.0 |
| 4.0 | -8.88 | -8.25 | -7.48 | 11.75 | 12.20 | 11.66 | 1.765 | 3.364 | 136.38 | 62.8 |
| 4.1 | -8.53 | -8.10 | -7.05 | 10.95 | 11.66 | 11.11 | 1.709 | 3.289 | 136.66 | 62.3 |
| 4.2 | -8.03 | -7.83 | -6.67 | 10.26 | 11.09 | 10.71 | 1.666 | 3.207 | 136.52 | 61.7 |
| 4.3 | -7.48 | -7.49 | -6.41 | 9.78 | 10.61 | 10.37 | 1.637 | 3.132 | 136.48 | 60.9 |
| 4.4 | -7.03 | -7.18 | -6.20 | 9.47 | 10.22 | 10.01 | 1.614 | 3.067 | 136.79 | 60.3 |
| 4.5 | -6.75 | -6.91 | -5.99 | 9.20 | 9.89 | 9.68 | 1.591 | 3.014 | 137.45 | 59.7 |
| 4.6 | -6.54 | -6.71 | -5.85 | 8.84 | 9.58 | 9.37 | 1.561 | 2.967 | 138.31 | 59.4 |
| 4.7 | -6.27 | -6.55 | -5.74 | 8.42 | 9.24 | 9.01 | 1.523 | 2.917 | 138.96 | 59.0 |
| 4.8 | -5.93 | -6.38 | -5.60 | 8.07 | 8.86 | 8.58 | 1.486 | 2.860 | 139.14 | 58.6 |
| 4.9 | -5.59 | -6.19 | -5.36 | 7.82 | 8.48 | 8.17 | 1.457 | 2.799 | 139.03 | 58.0 |
| 5.0 | -5.34 | -5.96 | -5.09 | 7.62 | 8.13 | 7.85 | 1.434 | 2.743 | 139.00 | 57.3 |
| 5.1 | -5.16 | -5.74 | -4.85 | 7.41 | 7.83 | 7.58 | 1.413 | 2.692 | 139.15 | 56.7 |
| 5.2 | -4.98 | -5.55 | -4.61 | 7.15 | 7.53 | 7.34 | 1.389 | 2.641 | 139.21 | 56.2 |
| 5.3 | -4.76 | -5.34 | -4.38 | 6.89 | 7.21 | 7.18 | 1.370 | 2.589 | 139.08 | 55.5 |
| 5.4 | -4.54 | -5.08 | -4.25 | 6.67 | 6.92 | 7.07 | 1.355 | 2.541 | 139.08 | 54.8 |
| 5.5 | -4.34 | -4.82 | -4.22 | 6.45 | 6.73 | 6.90 | 1.339 | 2.500 | 139.37 | 54.3 |
| 5.6 | -4.10 | -4.64 | -4.18 | 6.24 | 6.56 | 6.60 | 1.316 | 2.458 | 139.49 | 53.8 |
| 5.7 | -3.85 | -4.49 | -4.03 | 6.08 | 6.34 | 6.28 | 1.295 | 2.408 | 139.11 | 53.2 |
| 5.8 | -3.63 | -4.28 | -3.81 | 5.97 | 6.11 | 6.03 | 1.282 | 2.356 | 138.49 | 52.3 |
| 5.9 | -3.44 | -4.05 | -3.61 | 5.90 | 5.95 | 5.84 | 1.277 | 2.309 | 138.07 | 51.4 |
| 6.0 | -3.30 | -3.86 | -3.42 | 5.83 | 5.84 | 5.67 | 1.274 | 2.269 | 138.00 | 50.6 |
| 6.1 | -3.18 | -3.73 | -3.23 | 5.76 | 5.74 | 5.52 | 1.269 | 2.234 | 138.14 | 49.9 |
| 6.2 | -3.09 | -3.62 | -3.06 | 5.69 | 5.60 | 5.39 | 1.263 | 2.202 | 138.36 | 49.3 |
| 6.3 | -3.03 | -3.50 | -2.89 | 5.61 | 5.46 | 5.29 | 1.255 | 2.172 | 138.66 | 48.8 |
| 6.4 | -3.01 | -3.39 | -2.74 | 5.51 | 5.30 | 5.20 | 1.245 | 2.143 | 139.04 | 48.3 |
| 6.5 | -2.99 | -3.25 | -2.61 | 5.34 | 5.13 | 5.14 | 1.231 | 2.113 | 139.19 | 47.8 |
| 6.6 | -2.91 | -3.07 | -2.51 | 5.12 | 4.99 | 5.08 | 1.218 | 2.077 | 138.96 | 47.2 |
| 6.7 | -2.77 | -2.90 | -2.44 | 4.92 | 4.91 | 5.00 | 1.211 | 2.042 | 138.67 | 46.5 |
| 6.8 | -2.59 | -2.79 | -2.38 | 4.78 | 4.85 | 4.91 | 1.205 | 2.010 | 138.53 | 45.9 |
| 6.9 | -2.42 | -2.70 | -2.31 | 4.68 | 4.76 | 4.79 | 1.199 | 1.978 | 138.36 | 45.2 |
| 7.0 | -2.27 | -2.59 | -2.22 | 4.62 | 4.66 | 4.69 | 1.196 | 1.947 | 138.16 | 44.5 |
| 7.1 | -2.16 | -2.49 | -2.14 | 4.56 | 4.58 | 4.59 | 1.192 | 1.919 | 138.13 | 43.8 |
| 7.2 | -2.06 | -2.40 | -2.05 | 4.48 | 4.50 | 4.47 | 1.186 | 1.891 | 137.98 | 43.2 |
| 7.3 | -1.92 | -2.30 | -1.92 | 4.40 | 4.41 | 4.36 | 1.182 | 1.856 | 137.34 | 42.4 |
| 7.4 | -1.76 | -2.19 | -1.77 | 4.37 | 4.33 | 4.32 | 1.190 | 1.823 | 136.72 | 41.4 |
| 7.5 | -1.63 | -2.10 | -1.67 | 4.41 | 4.28 | 4.33 | 1.204 | 1.802 | 137.00 | 40.6 |
| 7.6 | -1.58 | -2.04 | -1.64 | 4.47 | 4.22 | 4.34 | 1.210 | 1.794 | 138.22 | 40.3 |
| 7.7 | -1.61 | -1.98 | -1.65 | 4.49 | 4.12 | 4.29 | 1.203 | 1.787 | 139.45 | 40.3 |
| 7.8 | -1.62 | -1.89 | -1.63 | 4.44 | 4.00 | 4.18 | 1.189 | 1.769 | 139.85 | 40.0 |
| 7.9 | -1.62 | -1.76 | -1.56 | 4.37 | 3.91 | 4.08 | 1.182 | 1.744 | 139.63 | 39.4 |
| 8.0 | -1.60 | -1.61 | -1.48 | 4.30 | 3.87 | 4.02 | 1.181 | 1.720 | 139.46 | 38.8 |
| 8.1 | -1.58 | -1.48 | -1.42 | 4.23 | 3.88 | 3.96 | 1.183 | 1.701 | 139.63 | 38.2 |
| 8.2 | -1.57 | -1.40 | -1.35 | 4.16 | 3.91 | 3.91 | 1.184 | 1.686 | 140.15 | 37.8 |
| 8.3 | -1.55 | -1.38 | -1.30 | 4.07 | 3.93 | 3.87 | 1.181 | 1.675 | 140.88 | 37.5 |
| 8.4 | -1.51 | -1.37 | -1.26 | 3.96 | 3.89 | 3.83 | 1.173 | 1.660 | 141.37 | 37.3 |
| 8.5 | -1.43 | -1.34 | -1.22 | 3.85 | 3.84 | 3.77 | 1.165 | 1.639 | 141.23 | 36.8 |
| 8.6 | -1.31 | -1.30 | -1.16 | 3.79 | 3.78 | 3.69 | 1.163 | 1.615 | 140.78 | 36.2 |
| 8.7 | -1.22 | -1.25 | -1.07 | 3.79 | 3.72 | 3.65 | 1.167 | 1.594 | 140.57 | 35.5 |
| 8.8 | -1.19 | -1.18 | -0.98 | 3.80 | 3.66 | 3.64 | 1.173 | 1.578 | 140.75 | 34.9 |
| 8.9 | -1.17 | -1.08 | -0.94 | 3.77 | 3.63 | 3.66 | 1.178 | 1.566 | 141.23 | 34.5 |
| 9.0 | -1.13 | -1.01 | -0.93 | 3.74 | 3.62 | 3.66 | 1.181 | 1.555 | 141.82 | 34.1 |
| 9.1 | -1.09 | -0.93 | -0.92 | 3.72 | 3.61 | 3.63 | 1.184 | 1.543 | 142.35 | 33.8 |
| 9.2 | -1.07 | -0.83 | -0.91 | 3.71 | 3.64 | 3.61 | 1.191 | 1.534 | 143.08 | 33.4 |
| 9.3 | -1.07 | -0.76 | -0.91 | 3.70 | 3.70 | 3.59 | 1.197 | 1.531 | 144.29 | 33.2 |
| 9.4 | -1.07 | -0.72 | -0.91 | 3.68 | 3.80 | 3.55 | 1.201 | 1.531 | 145.89 | 33.2 |
| 9.5 | -1.09 | -0.75 | -0.91 | 3.64 | 3.92 | 3.50 | 1.201 | 1.535 | 147.83 | 33.3 |
| 9.6 | -1.10 | -0.85 | -0.90 | 3.59 | 4.03 | 3.45 | 1.196 | 1.543 | 150.09 | 33.6 |
| 9.7 | -1.11 | -1.03 | -0.88 | 3.52 | 4.07 | 3.40 | 1.182 | 1.549 | 152.31 | 34.0 |
| 9.8 | -1.08 | -1.22 | -0.85 | 3.45 | 4.00 | 3.34 | 1.161 | 1.549 | 153.90 | 34.3 |
| 9.9 | -1.05 | -1.35 | -0.82 | 3.40 | 3.83 | 3.30 | 1.139 | 1.540 | 154.52 | 34.3 |
| 10.0 | -1.03 | -1.38 | -0.78 | 3.38 | 3.63 | 3.26 | 1.124 | 1.525 | 154.57 | 34.2 |
| 10.1 | -1.04 | -1.34 | -0.76 | 3.36 | 3.49 | 3.25 | 1.113 | 1.512 | 154.80 | 34.0 |
| 10.2 | -1.07 | -1.29 | -0.76 | 3.31 | 3.41 | 3.21 | 1.101 | 1.502 | 155.23 | 33.9 |
| 10.5 | -1.04 | -1.27 | -0.65 | 3.02 | 3.21 | 3.14 | 1.070 | 1.460 | 155.42 | 33.3 |
| 11.0 | -0.76 | -1.12 | -0.75 | 2.81 | 2.79 | 2.94 | 1.024 | 1.388 | 154.75 | 32.0 |
| 11.5 | -0.59 | -0.99 | -0.63 | 2.64 | 2.49 | 2.78 | 1.000 | 1.319 | 153.69 | 30.4 |
| 12.0 | -0.52 | -0.72 | -0.53 | 2.53 | 2.20 | 2.49 | 0.972 | 1.239 | 150.66 | 28.4 |
| 12.5 | -0.53 | -0.48 | -0.34 | 2.38 | 2.07 | 2.40 | 0.967 | 1.179 | 149.38 | 26.5 |
| 13.0 | -0.28 | -0.19 | -0.38 | 2.26 | 1.99 | 2.26 | 0.976 | 1.112 | 146.57 | 24.0 |
| 13.5 | -0.31 | -0.06 | -0.20 | 2.16 | 2.05 | 2.05 | 0.976 | 1.069 | 146.24 | 22.6 |
| 14.0 | -0.11 | 0.03 | 0.00 | 1.99 | 1.96 | 1.94 | 0.984 | 0.997 | 141.45 | 20.2 |
| 14.5 | 0.01 | 0.27 | 0.10 | 1.94 | 2.02 | 1.88 | 1.020 | 0.955 | 140.41 | 18.4 |
| 15.0 | 0.19 | 0.24 | 0.29 | 1.86 | 2.06 | 1.91 | 1.048 | 0.927 | 141.00 | 17.1 |
| 15.5 | 0.30 | 0.30 | 0.35 | 1.88 | 2.00 | 1.89 | 1.063 | 0.904 | 141.97 | 16.2 |
| 16.0 | 0.45 | 0.39 | 0.47 | 1.88 | 1.85 | 1.91 | 1.088 | 0.864 | 140.04 | 14.8 |
| 16.5 | 0.57 | 0.63 | 0.60 | 1.94 | 1.96 | 1.89 | 1.144 | 0.843 | 140.92 | 13.8 |
| 17.0 | 0.72 | 0.80 | 0.78 | 2.03 | 2.11 | 2.03 | 1.217 | 0.845 | 145.56 | 13.5 |
| 17.5 | 0.91 | 0.91 | 0.96 | 2.17 | 2.30 | 2.12 | 1.287 | 0.854 | 151.49 | 13.6 |
| 18.0 | 1.03 | 0.98 | 1.15 | 2.49 | 2.62 | 2.54 | 1.381 | 0.923 | 168.45 | 15.3 |
| 18.5 | 0.84 | 0.75 | 0.90 | 3.00 | 3.10 | 3.06 | 1.413 | 1.080 | 202.43 | 19.1 |
| 19.0 | 0.46 | 0.26 | 0.42 | 3.33 | 3.35 | 3.38 | 1.370 | 1.224 | 235.66 | 23.0 |
| 19.5 | 0.00 | -0.23 | -0.12 | 3.52 | 3.30 | 3.45 | 1.287 | 1.330 | 262.90 | 26.5 |
| 20.0 | -0.68 | -0.60 | -0.59 | 3.43 | 3.14 | 3.28 | 1.167 | 1.408 | 285.44 | 30.1 |
| 20.5 | -1.20 | -0.85 | -1.04 | 3.10 | 2.87 | 3.04 | 1.035 | 1.449 | 301.14 | 33.6 |

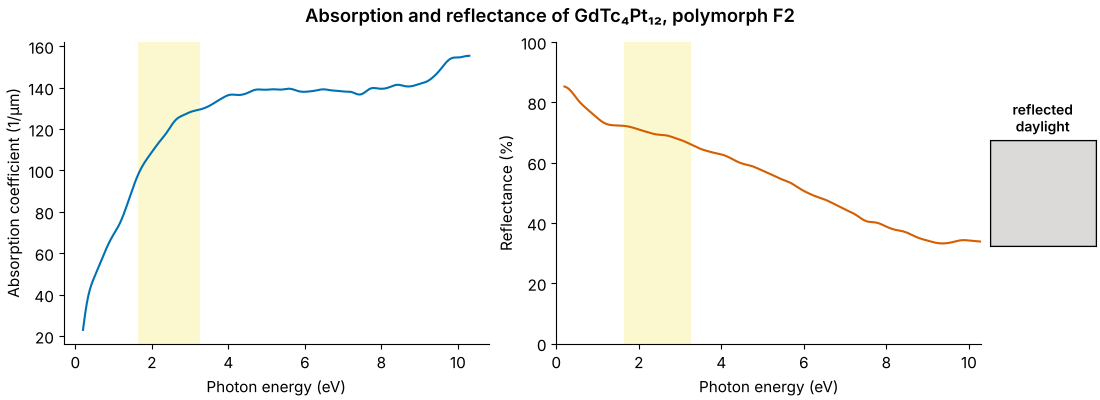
Ordering F2-1 (Pm). The absorption coefficient of the mean permittivity (left), and the reflectance face on as a mean over polarisations, smoothed by 0.05 eV (middle). Yellow marks the visible range. The square is the colour of reflected daylight.

Reflected daylight has the CIELAB coordinates L* 87, a* 0, b* 1, which is light grey.

#### Energy loss and films

A fast electron loses energy in proportion to −Im(1/ε), which peaks at a plasmon, where ε₁ passes through zero. A peak at which ε₁ stays far from zero comes from transitions between bands, and the main plasmon can lie above the range shown. Local fields, which are left out, move such peaks.

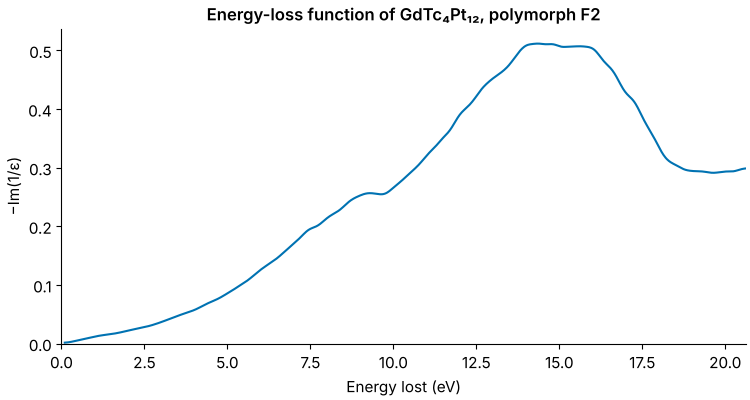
Ordering F2-1 (Pm). The loss function of the mean permittivity, as fast electrons would see it at small angles, smoothed by 0.1 eV.

| Peak (eV) | −Im(1/ε) | ε₁ there | ε₂ there |
| --- | --- | --- | --- |
| 14.36 | 0.51 | 0.09 | 1.95 |

A free-standing film of thickness d passes the share |(1 − r²) e^(iδ) / (1 − r² e^(2iδ))|² of the light, with r = (√ε − 1)/(√ε + 1) and δ = 2π √ε d/λ. The table gives it in %, for the mean permittivity.

| Wavelength (nm) | 5 nm | 20 nm | 50 nm |
| --- | --- | --- | --- |
| 193 | 45.4 | 6.2 | 0.1 |
| 248 | 40.6 | 5.0 | 0.1 |
| 355 | 32.9 | 3.7 | 0.1 |
| 405 | 30.2 | 3.3 | 0.1 |
| 486 | 25.9 | 2.8 | 0.1 |
| 589 | 24.1 | 2.8 | 0.1 |
| 656 | 23.0 | 2.7 | 0.1 |
| 1064 | 23.4 | 3.4 | 0.4 |
| 1550 | 22.9 | 3.4 | 0.5 |
| 2500 | 21.9 | 3.2 | 0.6 |

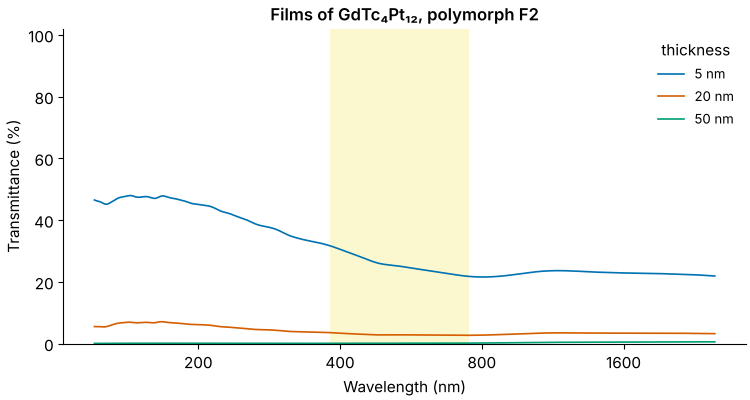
Ordering F2-1 (Pm). The transmittance of free-standing films of fine grains. Yellow marks the visible range.

#### Error bars

Each value was found again on each mesh alone. Its error bar is their standard deviation. The meshes are close to each other, and all have the same count along a₂ and a₃, so that covers only part of the sampling's error, and not the smearing, the functional or the assumed damping. Every mesh has the carriers' plasma energies, whose own error is left out.

|  | Value | 2×2×2 | 3×2×2 | 4×2×2 | ± |
| --- | --- | --- | --- | --- | --- |
| Reflectance at 193 nm (%) | 48.2 | 49.3 | 46.4 | 49.2 | 1.7 |
| Reflectance at 450 nm (%) | 68.8 | 71.1 | 67.2 | 68.0 | 2.1 |
| Reflectance at 589 nm (%) | 70.6 | 71.9 | 68.7 | 71.0 | 1.6 |
| Reflectance at 1550 nm (%) | 77.1 | 77.2 | 76.7 | 77.6 | 0.5 |

### Ordering F2-31 (Pm)

#### Set-up

The cell has 34 atoms, and these vectors in Å, which fix the axes x, y and z and all fractional coordinates: a₁ = (0.0000, -3.8979, 0.0000); a₂ = (-10.1220, 0.0000, -0.0003); a₃ = (4.7083, 0.0000, -13.2798). The ground state is that of r²SCAN+rVV10 in VASP, at 600 eV on a 9×4×3 mesh, with 588 valence electrons. A Hubbard U − J of 2.6 eV on the f shell of Gd is added, as calculated in VASP for this composition, chosen within the range tried to match HSE06's moment, and the structure is kept as it was relaxed, without a U and with the relaxation's own spins. That relaxation ended with no gap. The spins are parallel, as in the relaxation, which need not be the lowest order.

```
       N       E                     dE             d eps       ncg     rms          rms(c)
DAV:   1     0.152977257716E+05    0.15298E+05   -0.35321E+05 49712   0.260E+03
DAV:   2     0.804053088122E+03   -0.14494E+05   -0.14108E+05 51296   0.106E+03
DAV:   3    -0.161409077316E+04   -0.24181E+04   -0.22795E+04 63148   0.431E+02
DAV:   4    -0.189424957370E+04   -0.28016E+03   -0.24930E+03 71128   0.157E+02
DAV:   5    -0.192940207926E+04   -0.35153E+02   -0.31975E+02 81232   0.482E+01
DAV:   6    -0.193298542293E+04   -0.35833E+01   -0.33787E+01 90112   0.140E+01    0.433E+02
DAV:   7    -0.152127076180E+04    0.41171E+03   -0.14366E+02 69504   0.426E+01    0.293E+02
DAV:   8    -0.152822135355E+04   -0.69506E+01   -0.81700E+01 69816   0.556E+01    0.124E+02
DAV:   9    -0.153430077506E+04   -0.60794E+01   -0.48805E+01 74232   0.301E+01    0.670E+01
DAV:  10    -0.152498276755E+04    0.93180E+01   -0.14363E+01 67728   0.149E+01    0.360E+01
DAV:  11    -0.152508837869E+04   -0.10561E+00   -0.51131E+00 75112   0.910E+00    0.261E+01
DAV:  12    -0.152463126724E+04    0.45711E+00   -0.23682E+00 72160   0.694E+00    0.168E+01
DAV:  13    -0.152448574244E+04    0.14552E+00   -0.67112E-01 69472   0.399E+00    0.126E+01
DAV:  14    -0.152449303307E+04   -0.72906E-02   -0.21664E-01 77696   0.252E+00    0.100E+01
DAV:  15    -0.152448409287E+04    0.89402E-02   -0.28570E-01 71648   0.301E+00    0.584E+00
DAV:  16    -0.152443751192E+04    0.46581E-01   -0.15542E-01 72112   0.211E+00    0.427E+00
DAV:  17    -0.152444083573E+04   -0.33238E-02   -0.59729E-02 77072   0.108E+00    0.282E+00
DAV:  18    -0.152443998620E+04    0.84953E-03   -0.14406E-02 79896   0.490E-01    0.131E+00
DAV:  19    -0.152443993965E+04    0.46552E-04   -0.44112E-03 79128   0.260E-01    0.112E+00
DAV:  20    -0.152443966792E+04    0.27173E-03   -0.34775E-03 73384   0.228E-01    0.614E-01
DAV:  21    -0.152443947520E+04    0.19272E-03   -0.13591E-03 70368   0.141E-01    0.528E-01
DAV:  22    -0.152443958887E+04   -0.11367E-03   -0.47605E-04 74656   0.869E-02    0.231E-01
DAV:  23    -0.152443950925E+04    0.79613E-04   -0.29549E-04 66400   0.800E-02    0.114E-01
DAV:  24    -0.152443950759E+04    0.16666E-05   -0.11618E-04 61976   0.404E-02    0.830E-02
DAV:  25    -0.152443951248E+04   -0.48946E-05   -0.18369E-05 29456   0.227E-02
   1 F= -.15244395E+04 E0= -.15243815E+04  d E =-.116065E+00  mag=   -14.0931
```

Its density was then held while many empty bands were found on other meshes. ε₂ is the sum of the squared dipoles of all the vertical transitions at each energy, broadened by Gaussians of 0.2 eV, and ε₁ follows from it by the Kramers–Kronig relation. This treats electrons and holes as independent, so it has no excitons, no local fields and no transitions that need a phonon. These are the optical run's main settings.

```
ENCUT = 600
NBANDS = 457
ISMEAR = 0
SIGMA = 0.2
ISPIN = 2
LDAU = True
LDAUL = -1 3 -1
LDAUU = 0.0 2.6 0.0
METAGGA = R2SCAN
LUSE_VDW = True
BPARAM = 11.95
CPARAM = 0.0093
ICHARG = 11
LOPTICS = True
OMEGAMAX = 120
NEDOS = 12001
CSHIFT = 0.01
```

#### Convergence

Bands cross the Fermi level, so there is no gap, and the free electrons screen light with a plasma energy ωp, which their velocities at the Fermi level set. A run is complete up to its top band's lowest level, measured from the Fermi level, and VASP rounds the number of bands up to suit its processors.

On the 2×2×2 mesh VASP gives this tensor of ωp², in eV²:

```
 plasma frequency squared (from intraband transitions)
       0.000       0.000       0.000
       0.000       0.000       0.000
       0.000       0.000       0.000
```

On the 3×2×2 mesh VASP gives this tensor of ωp², in eV²:

```
 plasma frequency squared (from intraband transitions)
       0.000       0.000       0.000
       0.000       6.272       0.000
       0.000       0.000       0.000
```

On the 4×2×2 mesh VASP gives this tensor of ωp², in eV²:

```
 plasma frequency squared (from intraband transitions)
       0.000       0.000      -0.000
       0.000       3.816       0.000
      -0.000       0.000       0.000
```

| Mesh | Distinct points | Bands | Complete to (eV) | ωp² along x (eV²) | Along y | Along z |
| --- | --- | --- | --- | --- | --- | --- |
| 2×2×2 | 8 | 464 | 20.69 | 0.00 | 0.00 | 0.00 |
| 3×2×2 | 8 | 464 | 20.66 | 0.00 | 6.27 | 0.00 |
| 4×2×2 | 12 | 464 | 20.66 | 0.00 | 3.82 | 0.00 |

A metal's sums are rough, so the meshes are averaged. Symmetry cancels the velocity at every point of the 2×2×2 mesh, so its ωp² is left out of the mean, and it takes the others'. The free electrons add −ωp² / (ω (ω + iγ)) to the tensor, with an assumed damping γ of 0.1 eV. VASP's mean ωp² is 1.681 eV², whose root is 1.30 eV.

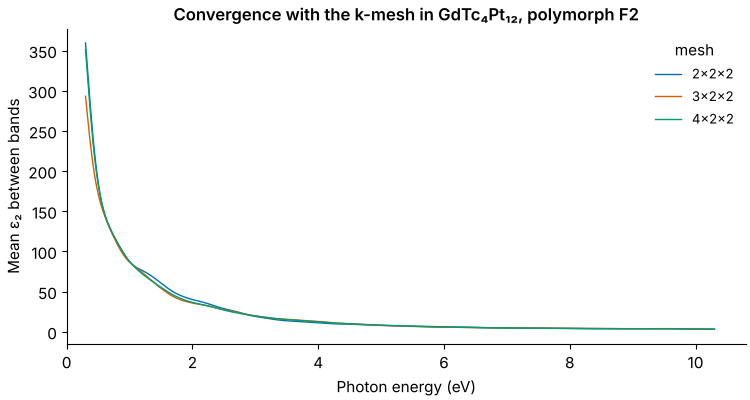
Ordering F2-31 (Pm). The mean ε₂ of transitions between bands on each k-mesh, as calculated, with no shift and no further smoothing.

#### The spectrum

 These are rows of VASP's imaginary part, every 0.1 eV and then every 0.5, on the 4×2×2 mesh, which has only the transitions between bands.

```
  frequency dependent IMAGINARY DIELECTRIC FUNCTION (independent particle, no local field effects) density-density
     E(ev)      X         Y         Z
    0.100000  288.122870  295.786273  347.656994
    0.200000  390.298175  399.206818  458.953725
    0.300000  337.178539  342.187948  374.055962
    0.400000  250.872638  248.760189  255.314205
    0.500000  189.671432  179.728613  182.505502
    0.600000  154.219994  139.122763  150.708138
    0.700000  131.451948  116.699407  134.292318
    0.800000  113.738619  103.847051  118.230707
    0.900000  100.225323   94.498332  100.900074
    1.000000   90.135483   86.015016   86.497811
    1.100000   81.733999   78.994560   76.459278
    1.200000   74.461893   73.893209   68.241530
    1.300000   68.180239   69.834238   60.310191
    1.400000   62.671806   65.529420   53.467950
    1.500000   57.615166   60.136617   48.059998
    1.600000   52.585356   54.184748   43.658536
    1.700000   47.666786   48.851071   40.264452
    1.800000   43.179078   44.572665   37.870699
    1.900000   39.410850   41.144196   36.069175
    2.000000   36.750751   38.313110   34.436396
    2.100000   35.159966   36.076653   32.765436
    2.200000   33.838020   34.380374   30.951605
    2.300000   32.027802   32.730008   28.928804
    2.400000   29.734518   30.783199   26.760613
    2.500000   27.506543   28.752831   24.637474
    2.600000   25.777521   26.774700   22.837502
    2.700000   24.398407   24.744448   21.569549
    2.800000   23.054486   22.728164   20.723642
    2.900000   21.767274   20.967701   19.943820
    3.000000   20.589151   19.600954   19.032884
    3.100000   19.477012   18.452800   18.074652
    3.200000   18.529910   17.208229   17.212938
    3.300000   17.757273   15.809266   16.539173
    3.400000   16.935188   14.518048   16.076671
    3.500000   15.965837   13.622442   15.737463
    3.600000   15.027086   13.075868   15.379185
    3.700000   14.308949   12.537977   14.927935
    3.800000   13.753957   11.888809   14.378808
    3.900000   13.141764   11.391015   13.736552
    4.000000   12.393256   11.167927   13.009618
    4.100000   11.631216   10.969672   12.265965
    4.200000   10.971288   10.631678   11.629853
    4.300000   10.443150   10.268858   11.191775
    4.400000   10.034890    9.975553   10.902053
    4.500000    9.677144    9.705304   10.566605
    4.600000    9.286877    9.390550   10.066297
    4.700000    8.873087    9.006662    9.495484
    4.800000    8.506488    8.598623    9.015224
    4.900000    8.234071    8.249320    8.674585
    5.000000    8.029771    7.957949    8.399739
    5.100000    7.803010    7.665417    8.122560
    5.200000    7.522564    7.384192    7.856568
    5.300000    7.230902    7.148687    7.616769
    5.400000    6.958339    6.915243    7.363949
    5.500000    6.735315    6.668669    7.083518
    5.600000    6.569111    6.477592    6.815419
    5.700000    6.401334    6.346719    6.572756
    5.800000    6.192896    6.196960    6.329450
    5.900000    5.982047    5.999662    6.082173
    6.000000    5.816165    5.790354    5.848870
    6.100000    5.702938    5.597764    5.654969
    6.200000    5.622235    5.439708    5.539666
    6.300000    5.540090    5.322459    5.475686
    6.400000    5.421999    5.227190    5.360746
    6.500000    5.253804    5.128642    5.164857
    6.600000    5.069521    5.012885    4.963990
    6.700000    4.926744    4.888322    4.823088
    6.800000    4.833267    4.776163    4.738441
    6.900000    4.742998    4.699430    4.677468
    7.000000    4.629791    4.674975    4.610763
    7.100000    4.520781    4.676275    4.528402
    7.200000    4.439434    4.658064    4.453914
    7.300000    4.367447    4.606659    4.404259
    7.400000    4.297656    4.518331    4.351090
    7.500000    4.262360    4.403693    4.265543
    7.600000    4.266349    4.300556    4.169125
    7.700000    4.257895    4.222517    4.094587
    7.800000    4.203283    4.146983    4.025447
    7.900000    4.131896    4.062974    3.936594
    8.000000    4.083111    3.975935    3.855163
    8.100000    4.044579    3.901577    3.818069
    8.200000    3.967949    3.867815    3.815141
    8.300000    3.843425    3.882253    3.812442
    8.400000    3.719156    3.922735    3.785992
    8.500000    3.637258    3.956107    3.728978
    8.600000    3.604501    3.943840    3.655322
    8.700000    3.617186    3.877187    3.581769
    8.800000    3.661255    3.788893    3.519317
    8.900000    3.699825    3.696579    3.489233
    9.000000    3.696981    3.617477    3.513021
    9.100000    3.661455    3.601975    3.575315
    9.200000    3.629796    3.676627    3.616281
    9.300000    3.605485    3.816901    3.589454
    9.400000    3.580178    3.964862    3.511440
    9.500000    3.561851    4.058334    3.429118
    9.600000    3.541236    4.061829    3.369156
    9.700000    3.500183    3.953639    3.325266
    9.800000    3.442091    3.756748    3.280256
    9.900000    3.377880    3.553767    3.240101
   10.000000    3.313553    3.399502    3.210446
   10.100000    3.266555    3.292927    3.180398
   10.200000    3.257662    3.230944    3.169835
   10.300000    3.283791    3.206738    3.205714
   10.500000    3.289997    3.121653    3.265881
   11.000000    2.939766    2.831462    3.143688
   11.500000    2.715471    2.641933    2.823681
   12.000000    2.519656    2.321166    2.576790
   12.500000    2.284165    2.195952    2.355538
   13.000000    2.195101    2.193852    2.254749
   13.500000    2.133979    2.025660    2.082661
   14.000000    1.969496    2.100909    1.978952
   14.500000    1.951064    2.110082    1.880874
   15.000000    1.822226    2.008596    1.888975
   15.500000    1.865116    2.015157    1.902244
   16.000000    1.942213    1.847877    1.973395
   16.500000    2.022016    1.927330    1.955842
   17.000000    2.167745    2.079100    2.071506
   17.500000    2.248509    2.283041    2.160823
   18.000000    2.504847    2.548774    2.506252
   18.500000    2.890069    3.030746    2.941879
   19.000000    3.290883    3.186465    3.273109
   19.500000    3.522301    3.129656    3.510435
   20.000000    3.468932    3.220661    3.417235
   20.500000    3.034546    3.062800    3.069368
```

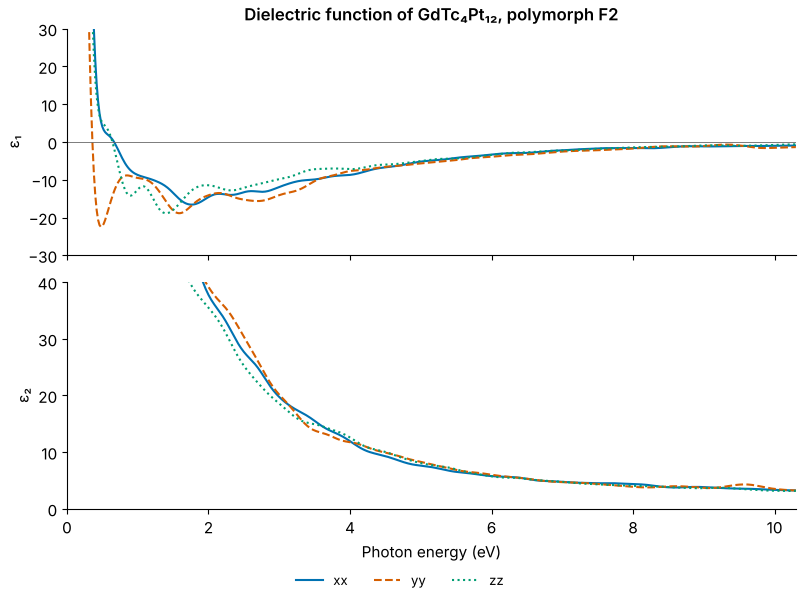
Ordering F2-31 (Pm). The real (top) and imaginary (bottom) diagonal parts of the dielectric tensor from independent transitions in r²SCAN+rVV10+U, with the free electrons' term. It is drawn from 0.1 eV, with the scales cut.

The table gives the tensor that results, in the axes above, each value as a mean over 0.02 eV. The complex index is n + ik = √ε, the absorption coefficient is α = 4πk/λ, and the reflectance face on is |(√ε − 1)/(√ε + 1)|². In the table n, k and α are those of the mean of the tensor's diagonal, and R is the mean over its three principal polarisations.

| Energy (eV) | ε₁ xx | ε₁ yy | ε₁ zz | ε₂ xx | ε₂ yy | ε₂ zz | n | k | α (1/µm) | R (%) |
| --- | --- | --- | --- | --- | --- | --- | --- | --- | --- | --- |
| 0.2 | 271.84 | 171.59 | 258.49 | 388.69 | 450.32 | 396.00 | 18.808 | 10.944 | 22.18 | 85.4 |
| 0.3 | 95.08 | 40.99 | 81.48 | 333.67 | 358.04 | 328.80 | 14.497 | 11.732 | 35.67 | 84.7 |
| 0.4 | 21.66 | -14.01 | 16.62 | 245.00 | 256.68 | 235.68 | 11.270 | 10.905 | 44.21 | 83.3 |
| 0.5 | 4.05 | -22.30 | 5.12 | 182.69 | 186.44 | 177.44 | 9.430 | 9.660 | 48.95 | 81.3 |
| 0.6 | 1.57 | -16.91 | 2.37 | 148.30 | 145.97 | 148.60 | 8.467 | 8.718 | 53.02 | 79.6 |
| 0.7 | -1.18 | -11.52 | -4.32 | 128.06 | 123.14 | 130.56 | 7.801 | 8.156 | 57.87 | 78.3 |
| 0.8 | -4.95 | -9.07 | -11.63 | 112.45 | 109.00 | 112.95 | 7.185 | 7.757 | 62.90 | 77.4 |
| 0.9 | -7.52 | -9.02 | -14.21 | 99.16 | 98.45 | 95.93 | 6.638 | 7.370 | 67.23 | 76.4 |
| 1.0 | -8.74 | -9.53 | -12.59 | 88.43 | 89.47 | 83.94 | 6.229 | 7.006 | 71.01 | 75.4 |
| 1.1 | -9.36 | -9.87 | -11.85 | 80.06 | 82.34 | 77.53 | 5.928 | 6.746 | 75.21 | 74.6 |
| 1.2 | -9.94 | -10.89 | -14.38 | 73.47 | 76.97 | 72.35 | 5.632 | 6.592 | 80.18 | 74.2 |
| 1.3 | -10.70 | -13.00 | -17.65 | 68.11 | 72.19 | 65.20 | 5.296 | 6.467 | 85.21 | 74.0 |
| 1.4 | -11.80 | -15.75 | -18.88 | 63.64 | 66.93 | 57.07 | 4.948 | 6.321 | 89.70 | 73.8 |
| 1.5 | -13.48 | -18.11 | -18.02 | 59.46 | 60.66 | 49.93 | 4.610 | 6.147 | 93.46 | 73.4 |
| 1.6 | -15.29 | -18.85 | -16.08 | 54.83 | 53.93 | 44.51 | 4.302 | 5.937 | 96.28 | 72.8 |
| 1.7 | -16.40 | -17.86 | -13.93 | 49.78 | 48.15 | 40.86 | 4.056 | 5.702 | 98.25 | 72.0 |
| 1.8 | -16.51 | -16.20 | -12.33 | 44.92 | 44.09 | 38.57 | 3.878 | 5.482 | 100.02 | 71.1 |
| 1.9 | -15.75 | -14.91 | -11.56 | 40.77 | 41.33 | 36.96 | 3.744 | 5.300 | 102.07 | 70.3 |
| 2.0 | -14.60 | -14.11 | -11.46 | 37.75 | 39.15 | 35.49 | 3.633 | 5.156 | 104.52 | 69.7 |
| 2.1 | -13.83 | -13.60 | -11.82 | 35.74 | 37.40 | 33.91 | 3.530 | 5.054 | 107.57 | 69.3 |
| 2.2 | -13.80 | -13.60 | -12.42 | 33.99 | 36.03 | 31.98 | 3.408 | 4.989 | 111.23 | 69.2 |
| 2.3 | -14.01 | -14.19 | -12.81 | 31.85 | 34.51 | 29.64 | 3.250 | 4.923 | 114.76 | 69.2 |
| 2.4 | -13.84 | -14.86 | -12.66 | 29.55 | 32.53 | 27.25 | 3.085 | 4.827 | 117.42 | 69.1 |
| 2.5 | -13.31 | -15.28 | -12.14 | 27.68 | 30.38 | 25.24 | 2.944 | 4.716 | 119.50 | 68.8 |
| 2.6 | -13.01 | -15.54 | -11.61 | 26.31 | 28.23 | 23.64 | 2.820 | 4.620 | 121.74 | 68.5 |
| 2.7 | -13.14 | -15.64 | -11.18 | 24.85 | 26.00 | 22.20 | 2.686 | 4.532 | 124.02 | 68.4 |
| 2.8 | -13.15 | -15.42 | -10.74 | 22.98 | 23.74 | 20.84 | 2.545 | 4.425 | 125.57 | 68.2 |
| 2.9 | -12.65 | -14.81 | -10.27 | 21.14 | 21.72 | 19.64 | 2.425 | 4.296 | 126.27 | 67.8 |
| 3.0 | -11.92 | -14.09 | -9.85 | 19.72 | 20.13 | 18.56 | 2.334 | 4.171 | 126.84 | 67.2 |
| 3.1 | -11.25 | -13.56 | -9.46 | 18.64 | 18.79 | 17.48 | 2.253 | 4.062 | 127.62 | 66.6 |
| 3.2 | -10.67 | -13.13 | -8.91 | 17.77 | 17.37 | 16.41 | 2.174 | 3.953 | 128.22 | 66.1 |
| 3.3 | -10.27 | -12.47 | -8.19 | 17.07 | 15.86 | 15.61 | 2.106 | 3.840 | 128.44 | 65.4 |
| 3.4 | -10.08 | -11.46 | -7.55 | 16.36 | 14.58 | 15.18 | 2.059 | 3.733 | 128.65 | 64.6 |
| 3.5 | -9.93 | -10.37 | -7.22 | 15.51 | 13.80 | 14.93 | 2.024 | 3.643 | 129.23 | 63.9 |
| 3.6 | -9.63 | -9.58 | -7.12 | 14.62 | 13.40 | 14.58 | 1.990 | 3.568 | 130.21 | 63.3 |
| 3.7 | -9.24 | -9.11 | -7.05 | 13.90 | 12.98 | 14.15 | 1.952 | 3.504 | 131.40 | 62.8 |
| 3.8 | -8.97 | -8.67 | -7.03 | 13.34 | 12.43 | 13.72 | 1.910 | 3.445 | 132.70 | 62.5 |
| 3.9 | -8.86 | -8.12 | -7.10 | 12.71 | 11.99 | 13.24 | 1.864 | 3.392 | 134.07 | 62.2 |
| 4.0 | -8.72 | -7.70 | -7.19 | 11.93 | 11.75 | 12.57 | 1.810 | 3.339 | 135.35 | 62.0 |
| 4.1 | -8.40 | -7.52 | -7.09 | 11.09 | 11.49 | 11.78 | 1.748 | 3.275 | 136.11 | 61.8 |
| 4.2 | -7.90 | -7.39 | -6.76 | 10.39 | 11.06 | 11.08 | 1.696 | 3.197 | 136.11 | 61.2 |
| 4.3 | -7.37 | -7.14 | -6.36 | 9.92 | 10.58 | 10.62 | 1.663 | 3.118 | 135.90 | 60.5 |
| 4.4 | -6.97 | -6.84 | -6.09 | 9.60 | 10.20 | 10.33 | 1.644 | 3.055 | 136.26 | 59.8 |
| 4.5 | -6.71 | -6.59 | -6.00 | 9.28 | 9.91 | 10.02 | 1.618 | 3.008 | 137.21 | 59.3 |
| 4.6 | -6.50 | -6.43 | -5.91 | 8.89 | 9.61 | 9.59 | 1.580 | 2.963 | 138.13 | 59.1 |
| 4.7 | -6.23 | -6.29 | -5.74 | 8.46 | 9.25 | 9.13 | 1.539 | 2.908 | 138.53 | 58.7 |
| 4.8 | -5.89 | -6.10 | -5.52 | 8.06 | 8.87 | 8.72 | 1.503 | 2.845 | 138.42 | 58.1 |
| 4.9 | -5.51 | -5.87 | -5.28 | 7.78 | 8.55 | 8.37 | 1.480 | 2.783 | 138.20 | 57.4 |
| 5.0 | -5.20 | -5.68 | -5.04 | 7.61 | 8.28 | 8.05 | 1.462 | 2.729 | 138.28 | 56.7 |
| 5.1 | -5.00 | -5.52 | -4.79 | 7.45 | 7.98 | 7.80 | 1.444 | 2.682 | 138.61 | 56.1 |
| 5.2 | -4.86 | -5.34 | -4.58 | 7.24 | 7.69 | 7.62 | 1.425 | 2.637 | 139.00 | 55.6 |
| 5.3 | -4.69 | -5.16 | -4.47 | 6.97 | 7.43 | 7.47 | 1.404 | 2.596 | 139.48 | 55.2 |
| 5.4 | -4.47 | -5.00 | -4.42 | 6.71 | 7.15 | 7.25 | 1.377 | 2.555 | 139.85 | 54.8 |
| 5.5 | -4.22 | -4.80 | -4.37 | 6.50 | 6.85 | 6.95 | 1.350 | 2.507 | 139.75 | 54.3 |
| 5.6 | -4.01 | -4.54 | -4.22 | 6.37 | 6.62 | 6.62 | 1.331 | 2.455 | 139.36 | 53.5 |
| 5.7 | -3.86 | -4.31 | -4.02 | 6.23 | 6.48 | 6.34 | 1.318 | 2.409 | 139.16 | 52.8 |
| 5.8 | -3.71 | -4.16 | -3.82 | 6.05 | 6.36 | 6.12 | 1.305 | 2.366 | 139.11 | 52.2 |
| 5.9 | -3.52 | -4.05 | -3.63 | 5.88 | 6.19 | 5.91 | 1.290 | 2.323 | 138.92 | 51.5 |
| 6.0 | -3.32 | -3.92 | -3.43 | 5.76 | 6.00 | 5.72 | 1.279 | 2.278 | 138.55 | 50.7 |
| 6.1 | -3.15 | -3.76 | -3.20 | 5.69 | 5.82 | 5.57 | 1.274 | 2.234 | 138.14 | 49.8 |
| 6.2 | -3.03 | -3.59 | -2.99 | 5.63 | 5.68 | 5.49 | 1.275 | 2.197 | 138.05 | 49.0 |
| 6.3 | -2.96 | -3.45 | -2.86 | 5.58 | 5.57 | 5.47 | 1.276 | 2.172 | 138.68 | 48.4 |
| 6.4 | -2.94 | -3.36 | -2.81 | 5.46 | 5.46 | 5.40 | 1.264 | 2.153 | 139.64 | 48.2 |
| 6.5 | -2.89 | -3.28 | -2.76 | 5.27 | 5.31 | 5.25 | 1.242 | 2.126 | 140.04 | 47.9 |
| 6.6 | -2.76 | -3.17 | -2.64 | 5.07 | 5.13 | 5.10 | 1.222 | 2.086 | 139.54 | 47.4 |
| 6.7 | -2.57 | -3.02 | -2.50 | 4.93 | 4.97 | 4.99 | 1.215 | 2.043 | 138.73 | 46.5 |
| 6.8 | -2.41 | -2.85 | -2.39 | 4.87 | 4.84 | 4.92 | 1.215 | 2.007 | 138.30 | 45.6 |
| 6.9 | -2.31 | -2.69 | -2.31 | 4.82 | 4.75 | 4.85 | 1.215 | 1.978 | 138.34 | 44.9 |
| 7.0 | -2.22 | -2.54 | -2.26 | 4.73 | 4.69 | 4.77 | 1.212 | 1.952 | 138.47 | 44.3 |
| 7.1 | -2.10 | -2.44 | -2.20 | 4.64 | 4.65 | 4.64 | 1.207 | 1.924 | 138.45 | 43.7 |
| 7.2 | -1.98 | -2.36 | -2.09 | 4.60 | 4.60 | 4.52 | 1.206 | 1.896 | 138.37 | 43.0 |
| 7.3 | -1.89 | -2.29 | -1.97 | 4.56 | 4.55 | 4.43 | 1.206 | 1.872 | 138.50 | 42.4 |
| 7.4 | -1.80 | -2.25 | -1.88 | 4.52 | 4.47 | 4.38 | 1.204 | 1.850 | 138.77 | 41.9 |
| 7.5 | -1.71 | -2.19 | -1.80 | 4.50 | 4.37 | 4.31 | 1.201 | 1.828 | 138.94 | 41.3 |
| 7.6 | -1.65 | -2.11 | -1.71 | 4.51 | 4.27 | 4.24 | 1.201 | 1.806 | 139.15 | 40.8 |
| 7.7 | -1.63 | -2.03 | -1.63 | 4.51 | 4.18 | 4.19 | 1.199 | 1.789 | 139.65 | 40.4 |
| 7.8 | -1.64 | -1.96 | -1.56 | 4.47 | 4.08 | 4.15 | 1.193 | 1.773 | 140.16 | 40.0 |
| 7.9 | -1.63 | -1.86 | -1.51 | 4.40 | 3.97 | 4.10 | 1.186 | 1.752 | 140.29 | 39.6 |
| 8.0 | -1.61 | -1.73 | -1.43 | 4.35 | 3.87 | 4.04 | 1.182 | 1.729 | 140.20 | 39.0 |
| 8.1 | -1.62 | -1.59 | -1.37 | 4.31 | 3.79 | 4.01 | 1.181 | 1.709 | 140.32 | 38.5 |
| 8.2 | -1.66 | -1.43 | -1.33 | 4.21 | 3.76 | 3.99 | 1.179 | 1.691 | 140.55 | 38.0 |
| 8.3 | -1.65 | -1.27 | -1.30 | 4.05 | 3.79 | 3.95 | 1.175 | 1.670 | 140.52 | 37.5 |
| 8.4 | -1.56 | -1.17 | -1.28 | 3.89 | 3.86 | 3.89 | 1.176 | 1.649 | 140.39 | 36.9 |
| 8.5 | -1.43 | -1.14 | -1.24 | 3.79 | 3.94 | 3.83 | 1.180 | 1.632 | 140.56 | 36.4 |
| 8.6 | -1.28 | -1.17 | -1.19 | 3.75 | 3.97 | 3.76 | 1.184 | 1.617 | 140.99 | 35.9 |
| 8.7 | -1.17 | -1.21 | -1.14 | 3.77 | 3.94 | 3.71 | 1.186 | 1.605 | 141.55 | 35.5 |
| 8.8 | -1.12 | -1.22 | -1.07 | 3.83 | 3.87 | 3.66 | 1.187 | 1.595 | 142.28 | 35.2 |
| 8.9 | -1.14 | -1.19 | -0.99 | 3.85 | 3.77 | 3.63 | 1.184 | 1.584 | 142.90 | 34.9 |
| 9.0 | -1.18 | -1.09 | -0.92 | 3.82 | 3.67 | 3.63 | 1.182 | 1.568 | 143.04 | 34.5 |
| 9.1 | -1.19 | -0.93 | -0.88 | 3.75 | 3.65 | 3.67 | 1.189 | 1.552 | 143.14 | 33.9 |
| 9.2 | -1.17 | -0.77 | -0.90 | 3.68 | 3.73 | 3.71 | 1.200 | 1.545 | 144.03 | 33.6 |
| 9.3 | -1.14 | -0.69 | -0.97 | 3.62 | 3.90 | 3.69 | 1.209 | 1.547 | 145.80 | 33.6 |
| 9.4 | -1.09 | -0.74 | -1.02 | 3.58 | 4.11 | 3.61 | 1.211 | 1.555 | 148.11 | 33.8 |
| 9.5 | -1.06 | -0.92 | -1.02 | 3.56 | 4.25 | 3.52 | 1.206 | 1.566 | 150.77 | 34.2 |
| 9.6 | -1.06 | -1.17 | -1.00 | 3.54 | 4.29 | 3.43 | 1.189 | 1.578 | 153.51 | 34.7 |
| 9.7 | -1.07 | -1.43 | -0.97 | 3.49 | 4.17 | 3.35 | 1.160 | 1.582 | 155.48 | 35.2 |
| 9.8 | -1.06 | -1.58 | -0.92 | 3.43 | 3.93 | 3.27 | 1.128 | 1.569 | 155.85 | 35.3 |
| 9.9 | -1.03 | -1.60 | -0.85 | 3.37 | 3.68 | 3.21 | 1.107 | 1.545 | 155.05 | 35.0 |
| 10.0 | -1.01 | -1.55 | -0.79 | 3.33 | 3.50 | 3.18 | 1.096 | 1.522 | 154.24 | 34.6 |
| 10.1 | -0.99 | -1.48 | -0.73 | 3.28 | 3.37 | 3.15 | 1.089 | 1.501 | 153.67 | 34.1 |
| 10.2 | -0.97 | -1.41 | -0.67 | 3.24 | 3.28 | 3.14 | 1.087 | 1.482 | 153.22 | 33.6 |
| 10.5 | -0.98 | -1.35 | -0.66 | 3.12 | 3.08 | 3.20 | 1.070 | 1.464 | 155.80 | 33.5 |
| 11.0 | -0.80 | -1.03 | -0.66 | 2.86 | 2.71 | 3.03 | 1.038 | 1.381 | 153.94 | 31.6 |
| 11.5 | -0.67 | -0.99 | -0.68 | 2.71 | 2.58 | 2.76 | 1.004 | 1.336 | 155.68 | 30.8 |
| 12.0 | -0.65 | -0.79 | -0.46 | 2.49 | 2.20 | 2.58 | 0.967 | 1.254 | 152.48 | 29.1 |
| 12.5 | -0.44 | -0.41 | -0.41 | 2.30 | 2.07 | 2.40 | 0.967 | 1.165 | 147.62 | 26.0 |
| 13.0 | -0.32 | -0.28 | -0.40 | 2.23 | 2.03 | 2.36 | 0.975 | 1.132 | 149.13 | 24.7 |
| 13.5 | -0.28 | -0.04 | -0.32 | 2.20 | 1.90 | 2.10 | 0.966 | 1.071 | 146.59 | 22.9 |
| 14.0 | -0.11 | 0.11 | -0.13 | 1.96 | 2.01 | 1.91 | 0.979 | 1.003 | 142.26 | 20.5 |
| 14.5 | -0.02 | 0.19 | 0.08 | 1.90 | 2.09 | 1.84 | 1.008 | 0.965 | 141.83 | 18.8 |
| 15.0 | 0.22 | 0.18 | 0.24 | 1.81 | 1.99 | 1.87 | 1.028 | 0.920 | 139.86 | 17.1 |
| 15.5 | 0.37 | 0.22 | 0.41 | 1.87 | 1.95 | 1.90 | 1.065 | 0.895 | 140.67 | 15.9 |
| 16.0 | 0.48 | 0.44 | 0.44 | 1.91 | 1.84 | 1.95 | 1.098 | 0.865 | 140.35 | 14.7 |
| 16.5 | 0.58 | 0.61 | 0.62 | 1.95 | 1.94 | 1.91 | 1.146 | 0.843 | 140.95 | 13.8 |
| 17.0 | 0.80 | 0.79 | 0.70 | 2.07 | 2.04 | 2.01 | 1.213 | 0.841 | 144.92 | 13.4 |
| 17.5 | 0.84 | 0.92 | 0.90 | 2.24 | 2.28 | 2.12 | 1.280 | 0.865 | 153.44 | 13.9 |
| 18.0 | 0.92 | 0.97 | 1.07 | 2.49 | 2.55 | 2.45 | 1.355 | 0.921 | 167.96 | 15.2 |
| 18.5 | 0.84 | 0.77 | 0.91 | 2.99 | 3.14 | 2.98 | 1.412 | 1.075 | 201.50 | 19.0 |
| 19.0 | 0.44 | 0.29 | 0.51 | 3.33 | 3.33 | 3.34 | 1.373 | 1.213 | 233.66 | 22.7 |
| 19.5 | -0.07 | -0.30 | -0.08 | 3.43 | 3.23 | 3.52 | 1.274 | 1.332 | 263.29 | 26.7 |
| 20.0 | -0.70 | -0.52 | -0.60 | 3.38 | 3.13 | 3.30 | 1.166 | 1.402 | 284.18 | 29.9 |
| 20.5 | -1.08 | -0.86 | -1.05 | 2.97 | 2.93 | 2.99 | 1.032 | 1.437 | 298.49 | 33.3 |

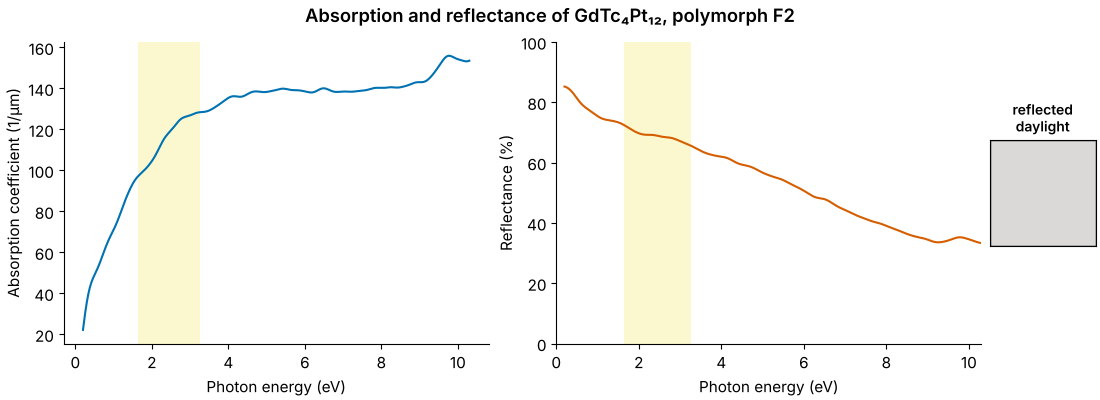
Ordering F2-31 (Pm). The absorption coefficient of the mean permittivity (left), and the reflectance face on as a mean over polarisations, smoothed by 0.05 eV (middle). Yellow marks the visible range. The square is the colour of reflected daylight.

Reflected daylight has the CIELAB coordinates L* 87, a* 0, b* 1, which is light grey.

#### Energy loss and films

A fast electron loses energy in proportion to −Im(1/ε), which peaks at a plasmon, where ε₁ passes through zero. A peak at which ε₁ stays far from zero comes from transitions between bands, and the main plasmon can lie above the range shown. Local fields, which are left out, move such peaks.

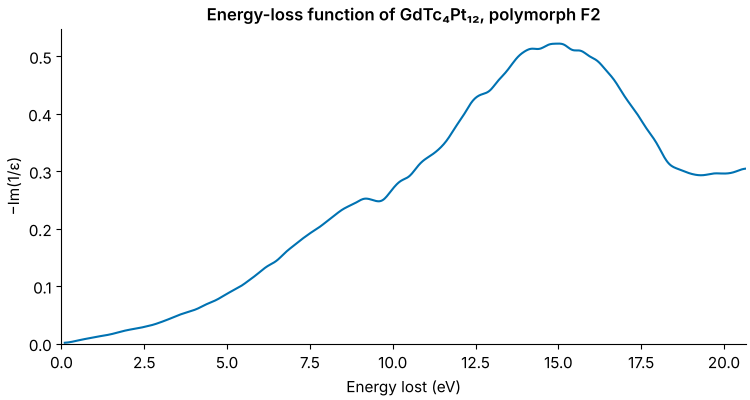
Ordering F2-31 (Pm). The loss function of the mean permittivity, as fast electrons would see it at small angles, smoothed by 0.1 eV.

| Peak (eV) | −Im(1/ε) | ε₁ there | ε₂ there |
| --- | --- | --- | --- |
| 15.00 | 0.52 | 0.21 | 1.89 |

A free-standing film of thickness d passes the share |(1 − r²) e^(iδ) / (1 − r² e^(2iδ))|² of the light, with r = (√ε − 1)/(√ε + 1) and δ = 2π √ε d/λ. The table gives it in %, for the mean permittivity.

| Wavelength (nm) | 5 nm | 20 nm | 50 nm |
| --- | --- | --- | --- |
| 193 | 44.9 | 6.1 | 0.1 |
| 248 | 40.4 | 5.0 | 0.1 |
| 355 | 33.4 | 3.9 | 0.1 |
| 405 | 30.5 | 3.4 | 0.1 |
| 486 | 26.5 | 3.0 | 0.1 |
| 589 | 25.1 | 3.1 | 0.1 |
| 656 | 25.0 | 3.2 | 0.2 |
| 1064 | 21.9 | 3.0 | 0.3 |
| 1550 | 22.0 | 3.2 | 0.4 |
| 2500 | 21.5 | 3.1 | 0.5 |

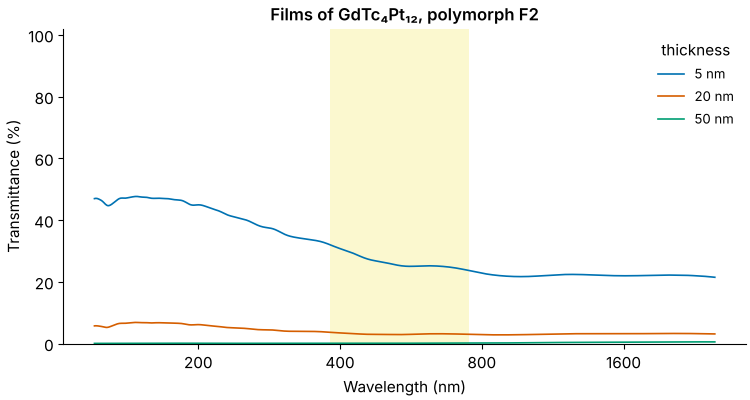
Ordering F2-31 (Pm). The transmittance of free-standing films of fine grains. Yellow marks the visible range.

#### Error bars

Each value was found again on each mesh alone. Its error bar is their standard deviation. The meshes are close to each other, and all have the same count along a₂ and a₃, so that covers only part of the sampling's error, and not the smearing, the functional or the assumed damping.

|  | Value | 2×2×2 | 3×2×2 | 4×2×2 | ± |
| --- | --- | --- | --- | --- | --- |
| Plasma energy of the free electrons, as a root mean square (eV) | 1.30 | left out | 1.45 | 1.13 | 0.22 |
| Greatest principal plasma energy (eV) | 2.25 | left out | 2.50 | 1.95 | 0.39 |
| Reflectance at 193 nm (%) | 48.1 | 49.1 | 46.8 | 48.8 | 1.3 |
| Reflectance at 450 nm (%) | 68.3 | 70.6 | 67.2 | 67.2 | 1.9 |
| Reflectance at 589 nm (%) | 69.3 | 70.8 | 68.0 | 69.1 | 1.4 |
| Reflectance at 1550 nm (%) | 77.4 | 77.5 | 77.0 | 77.6 | 0.3 |

### Means over the orderings

The weights are scaled to add to one: 0.516 and 0.484. The spread is the weighted standard deviation, and the error bar is the weighted mean of the orderings' own.

|  | F2-1 (Pm) | F2-31 (Pm) | Weighted mean | Spread |
| --- | --- | --- | --- | --- |
| Plasma energy of the free electrons, as a root mean square (eV) | 1.59 | 1.30 | 1.45 | 0.14 |
| Greatest principal plasma energy (eV) | 2.07 | 2.25 | 2.15 | 0.09 |
| Reflectance at 193 nm (%) | 48.2 | 48.1 | 48.2 ± 1.5 | 0.0 |
| Reflectance at 450 nm (%) | 68.8 | 68.3 | 68.6 ± 2.0 | 0.2 |
| Reflectance at 589 nm (%) | 70.6 | 69.3 | 70.0 ± 1.5 | 0.6 |
| Reflectance at 1550 nm (%) | 77.1 | 77.4 | 77.3 ± 0.4 | 0.1 |

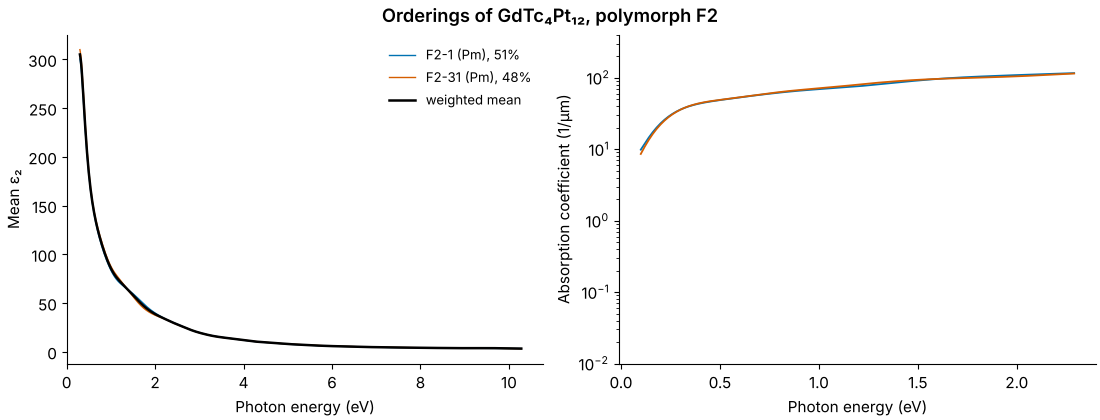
The mean ε₂ of each ordering, with the weight that it stands for at 300 K, and their weighted mean, smoothed by 0.05 eV (left), and each one's absorption near its edge (right). Any shift is each ordering's own.

### Limits

The means and the spread mix two methods: the principal plasma energies are BoltzTraP2's in F2-1 (Pm) (1.165, 1.383 and 2.067 eV, from a separate interpolation of the bands), and VASP's rougher ones in F2-31 (Pm).

The filling is smeared by 0.2 eV, which lowers the plasma energy of a band not much wider than that. The error bars don't cover it.

Along an axis with only two k-points symmetry can cancel the velocity, so VASP's plasma energy along it is probably too low, and a value near zero isn't a result.

n, k, α, the loss function and the films use the plain mean of ε, which is rough wherever ε₁ has unlike signs along the axes.



Further known sources of error: the limited number of empty bands.

## Fermi surface and conduction of GdTc4Pt12 (F2)

The bands are VASP's, in r²SCAN, with a Hubbard U where the polymorph has one.

The values are those of state F2-1, which stands for 51% of the polymorph at 300 K. The other orderings are left out.

The cell, in Å, is the one relaxed in r²SCAN+rVV10, with 34 atoms. Tensors are in its Cartesian frame.

```
    0.0000    -3.8954     0.0000
  -10.1450     0.0000    -0.0031
    4.6727     0.0000   -13.2449
```

The density was found in r²SCAN+U, in VASP, with plane waves to 500 eV on an 8×4×3 mesh. 2 atoms start with a moment (parallel, as in the lowest of the calculated orders that fit this cell), and on the density's mesh the cell ends with 14.12 μB. The moments are kept fully ordered at every temperature. U − J is 2.6 eV on Gd, as fixed by matching HSE06's moment in this compound. The levels were then calculated on an 18×8×6 mesh, at 260 distinct points, and BoltzTraP2's Fourier series carried them to a 125×55×45 one. All that took 16647 s on 16 CPUs (AMD EPYC). These are the levels of the 8 bands that come nearest to the Fermi level, in eV from VASP's value of it, at the 120 points where one is nearest.

| k | Band 300↑ | Band 301↑ | Band 303↑ | Band 304↑ | Band 305↑ | Band 286↓ | Band 287↓ | Band 289↓ |
| --- | --- | --- | --- | --- | --- | --- | --- | --- |
| (0.389, 0.375, 0) | −0.278 | −0.194 | −0.025 | 0.070 | 0.155 | −0.265 | −0.169 | 0.000 |
| (0.278, 0.5, 0.333) | −0.061 | 0.000 | 0.197 | 0.263 | 0.306 | −0.042 | 0.008 | 0.201 |
| (0.111, −0.25, 0.333) | 0.000 | 0.121 | 0.283 | 0.363 | 0.419 | 0.008 | 0.128 | 0.299 |
| (0.5, 0.5, 0.5) | −0.457 | −0.364 | −0.220 | −0.178 | 0.000 | −0.448 | −0.353 | −0.204 |
| (0.167, 0.125, 0) | −0.018 | 0.157 | 0.293 | 0.355 | 0.412 | −0.001 | 0.164 | 0.305 |
| (0.278, 0.5, 0) | −0.087 | −0.001 | 0.198 | 0.310 | 0.336 | −0.072 | 0.008 | 0.211 |
| (0.333, 0.125, 0.167) | −0.201 | −0.154 | −0.015 | 0.079 | 0.221 | −0.184 | −0.146 | −0.001 |
| (0, 0.5, 0.167) | −0.001 | 0.120 | 0.261 | 0.346 | 0.384 | −0.005 | 0.117 | 0.266 |
| (0.278, 0.5, 0.167) | −0.065 | 0.001 | 0.207 | 0.298 | 0.330 | −0.043 | 0.007 | 0.217 |
| (0.389, −0.25, 0.167) | −0.283 | −0.234 | 0.001 | 0.019 | 0.134 | −0.277 | −0.224 | 0.013 |
| (0.444, 0.125, 0.5) | −0.245 | −0.221 | −0.075 | 0.001 | 0.095 | −0.235 | −0.194 | −0.061 |
| (0, 0.25, 0.5) | −0.003 | 0.084 | 0.236 | 0.351 | 0.418 | −0.001 | 0.075 | 0.250 |
| (0.111, 0, 0) | −0.008 | 0.222 | 0.281 | 0.356 | 0.434 | −0.002 | 0.235 | 0.289 |
| (0.278, 0.125, 0) | −0.133 | −0.085 | 0.121 | 0.226 | 0.263 | −0.119 | −0.069 | 0.128 |
| (0.111, 0.5, 0) | −0.093 | −0.003 | 0.230 | 0.311 | 0.344 | −0.083 | 0.002 | 0.231 |
| (0, 0.125, 0.167) | 0.002 | 0.108 | 0.224 | 0.306 | 0.309 | 0.028 | 0.094 | 0.235 |
| (0.222, 0.25, 0.167) | −0.070 | 0.002 | 0.295 | 0.353 | 0.379 | −0.063 | 0.012 | 0.298 |
| (0.444, 0.25, 0.167) | −0.276 | −0.245 | −0.099 | −0.020 | 0.151 | −0.259 | −0.206 | −0.083 |
| (0.333, 0.375, 0.167) | −0.127 | −0.080 | 0.085 | 0.133 | 0.276 | −0.112 | −0.069 | 0.096 |
| (0.389, 0.125, 0.333) | −0.222 | −0.202 | −0.073 | −0.020 | 0.108 | −0.205 | −0.170 | −0.062 |
| (0.111, 0.25, 0.333) | −0.008 | 0.029 | 0.278 | 0.346 | 0.407 | −0.002 | 0.043 | 0.287 |
| (0.167, 0.375, 0.333) | −0.017 | 0.034 | 0.239 | 0.313 | 0.375 | −0.002 | 0.048 | 0.248 |
| (0.444, 0, 0.5) | −0.226 | −0.141 | −0.052 | −0.002 | 0.124 | −0.214 | −0.115 | −0.037 |
| (0.333, 0.125, 0.5) | −0.241 | −0.090 | −0.002 | 0.128 | 0.190 | −0.222 | −0.071 | 0.010 |
| (0.389, 0.25, 0.5) | −0.271 | −0.181 | −0.029 | 0.002 | 0.137 | −0.259 | −0.166 | −0.013 |
| (0.389, 0.5, 0.5) | −0.225 | −0.188 | −0.002 | 0.043 | 0.134 | −0.201 | −0.160 | 0.011 |
| (0.167, 0.5, 0) | −0.108 | −0.003 | 0.267 | 0.344 | 0.383 | −0.102 | 0.010 | 0.266 |
| (0.389, 0.125, 0.167) | −0.271 | −0.171 | −0.071 | −0.025 | 0.136 | −0.259 | −0.148 | −0.046 |
| (0.278, 0.375, 0.167) | −0.092 | −0.010 | 0.207 | 0.271 | 0.329 | −0.074 | −0.003 | 0.217 |
| (0.389, 0.375, 0.167) | −0.240 | −0.174 | −0.025 | 0.043 | 0.143 | −0.227 | −0.168 | −0.003 |
| (0, −0.375, 0.167) | 0.022 | 0.075 | 0.237 | 0.343 | 0.368 | 0.029 | 0.092 | 0.251 |
| (0.278, 0, 0.333) | −0.170 | −0.064 | 0.163 | 0.234 | 0.282 | −0.162 | −0.041 | 0.173 |
| (0.389, 0, 0.333) | −0.261 | −0.217 | −0.047 | 0.003 | 0.096 | −0.245 | −0.198 | −0.037 |
| (0.278, 0.125, 0.333) | −0.138 | −0.048 | 0.183 | 0.239 | 0.313 | −0.129 | −0.022 | 0.190 |
| (0.222, 0.375, 0.333) | −0.010 | 0.018 | 0.247 | 0.321 | 0.357 | −0.003 | 0.030 | 0.253 |
| (0.278, 0.375, 0.333) | −0.071 | −0.008 | 0.220 | 0.282 | 0.285 | −0.054 | −0.003 | 0.228 |
| (0.333, 0.375, 0.333) | −0.126 | −0.084 | 0.127 | 0.150 | 0.248 | −0.115 | −0.063 | 0.139 |
| (0.278, 0.125, 0.5) | −0.147 | −0.058 | 0.159 | 0.198 | 0.309 | −0.137 | −0.036 | 0.170 |
| (0.5, 0.125, 0.5) | −0.179 | −0.178 | −0.054 | 0.003 | 0.075 | −0.166 | −0.155 | −0.051 |
| (0.333, 0.5, 0.5) | −0.135 | −0.026 | 0.090 | 0.165 | 0.293 | −0.106 | −0.003 | 0.094 |
| (0.444, 0, 0) | −0.339 | −0.254 | −0.139 | −0.004 | 0.157 | −0.307 | −0.244 | −0.112 |
| (0.389, 0.5, 0) | −0.209 | −0.157 | −0.004 | 0.093 | 0.117 | −0.202 | −0.147 | 0.026 |
| (0.167, 0.375, 0.167) | −0.054 | −0.004 | 0.278 | 0.320 | 0.384 | −0.045 | 0.022 | 0.286 |
| (0.389, −0.375, 0.167) | −0.248 | −0.202 | −0.017 | 0.070 | 0.137 | −0.236 | −0.181 | 0.004 |
| (0.222, −0.125, 0.167) | −0.058 | −0.004 | 0.255 | 0.308 | 0.366 | −0.049 | 0.010 | 0.258 |
| (0.5, 0.125, 0.333) | −0.216 | −0.210 | −0.038 | −0.028 | 0.115 | −0.191 | −0.170 | −0.031 |
| (0.389, −0.375, 0.333) | −0.242 | −0.206 | −0.011 | 0.036 | 0.102 | −0.224 | −0.188 | −0.004 |
| (0.333, 0, 0.5) | −0.290 | −0.104 | −0.004 | 0.101 | 0.174 | −0.287 | −0.074 | 0.008 |
| (0.333, 0, 0) | −0.214 | −0.181 | 0.005 | 0.061 | 0.222 | −0.202 | −0.174 | 0.014 |
| (0.5, 0.5, 0.167) | −0.289 | −0.233 | −0.075 | 0.005 | 0.187 | −0.281 | −0.209 | −0.055 |
| (0.5, −0.375, 0.167) | −0.356 | −0.259 | −0.193 | −0.005 | 0.076 | −0.339 | −0.254 | −0.180 |
| (0.056, 0.25, 0.333) | −0.008 | 0.037 | 0.253 | 0.342 | 0.395 | −0.005 | 0.035 | 0.267 |
| (0.5, 0.125, 0) | −0.434 | −0.232 | −0.175 | −0.034 | 0.187 | −0.426 | −0.226 | −0.151 |
| (0.5, 0.25, 0) | −0.396 | −0.245 | −0.166 | −0.006 | 0.158 | −0.367 | −0.237 | −0.155 |
| (0.333, 0.5, 0) | −0.163 | −0.085 | 0.086 | 0.161 | 0.267 | −0.137 | −0.076 | 0.100 |
| (0.389, 0, 0.167) | −0.299 | −0.197 | −0.043 | −0.024 | 0.120 | −0.282 | −0.185 | −0.029 |
| (0.444, 0.125, 0.167) | −0.310 | −0.227 | −0.069 | −0.021 | 0.129 | −0.283 | −0.204 | −0.046 |
| (0.5, 0.125, 0.167) | −0.402 | −0.276 | −0.087 | −0.033 | 0.166 | −0.353 | −0.257 | −0.065 |
| (0.444, −0.125, 0.167) | −0.341 | −0.313 | −0.132 | −0.035 | 0.125 | −0.323 | −0.289 | −0.119 |
| (0.333, 0.125, 0.333) | −0.204 | −0.130 | −0.006 | 0.085 | 0.182 | −0.183 | −0.110 | 0.006 |
| (0.444, −0.125, 0.333) | −0.363 | −0.283 | −0.104 | −0.039 | 0.108 | −0.349 | −0.246 | −0.080 |
| (0.389, 0.125, 0.5) | −0.285 | −0.204 | −0.036 | −0.006 | 0.154 | −0.273 | −0.184 | −0.032 |
| (0.167, 0.25, 0.5) | −0.008 | 0.068 | 0.282 | 0.335 | 0.389 | 0.006 | 0.083 | 0.289 |
| (0.278, 0.25, 0.5) | −0.103 | −0.046 | 0.175 | 0.219 | 0.282 | −0.087 | −0.041 | 0.186 |
| (0.444, 0.5, 0) | −0.251 | −0.212 | −0.021 | 0.069 | 0.132 | −0.242 | −0.190 | 0.007 |
| (0.167, 0.25, 0.167) | −0.053 | 0.007 | 0.305 | 0.337 | 0.404 | −0.041 | 0.013 | 0.311 |
| (0.333, 0.25, 0.167) | −0.181 | −0.111 | 0.015 | 0.088 | 0.247 | −0.176 | −0.092 | 0.024 |
| (0, 0.125, 0.333) | 0.007 | 0.051 | 0.220 | 0.338 | 0.341 | 0.019 | 0.041 | 0.237 |
| (0.222, 0.125, 0.333) | −0.105 | 0.007 | 0.266 | 0.334 | 0.416 | −0.100 | 0.020 | 0.273 |
| (0, −0.25, 0.333) | 0.041 | 0.073 | 0.264 | 0.386 | 0.400 | 0.044 | 0.065 | 0.290 |
| (0.222, 0, 0.5) | −0.086 | 0.007 | 0.251 | 0.341 | 0.435 | −0.083 | 0.028 | 0.261 |
| (0.278, 0, 0.5) | −0.187 | −0.074 | 0.181 | 0.239 | 0.305 | −0.183 | −0.045 | 0.186 |
| (0.389, 0, 0) | −0.330 | −0.161 | −0.062 | −0.019 | 0.136 | −0.309 | −0.149 | −0.055 |
| (0.111, 0, 0.167) | 0.008 | 0.133 | 0.286 | 0.379 | 0.453 | 0.009 | 0.141 | 0.293 |
| (0.167, −0.125, 0.167) | −0.014 | 0.133 | 0.292 | 0.380 | 0.426 | −0.008 | 0.147 | 0.301 |
| (0.389, 0.25, 0.333) | −0.261 | −0.191 | −0.048 | −0.008 | 0.135 | −0.253 | −0.166 | −0.031 |
| (0.389, 0.5, 0.333) | −0.238 | −0.166 | −0.008 | 0.043 | 0.118 | −0.224 | −0.140 | 0.016 |
| (0.056, 0, 0.5) | 0.008 | 0.100 | 0.274 | 0.344 | 0.379 | 0.018 | 0.111 | 0.273 |
| (0.389, 0.125, 0) | −0.323 | −0.157 | −0.034 | −0.009 | 0.153 | −0.310 | −0.145 | −0.026 |
| (0.444, 0.125, 0) | −0.372 | −0.227 | −0.120 | −0.038 | 0.139 | −0.346 | −0.218 | −0.101 |
| (0.389, 0.25, 0) | −0.281 | −0.204 | −0.021 | 0.033 | 0.157 | −0.275 | −0.199 | 0.009 |
| (0.056, 0, 0.167) | 0.060 | 0.116 | 0.267 | 0.316 | 0.450 | 0.060 | 0.122 | 0.275 |
| (0, 0.375, 0.167) | 0.014 | 0.135 | 0.232 | 0.297 | 0.373 | 0.009 | 0.137 | 0.247 |
| (0.222, 0.375, 0.167) | −0.033 | 0.009 | 0.274 | 0.322 | 0.391 | −0.016 | 0.020 | 0.280 |
| (0.5, −0.125, 0.333) | −0.307 | −0.269 | −0.122 | −0.009 | 0.095 | −0.300 | −0.256 | −0.118 |
| (0.278, 0, 0.167) | −0.154 | −0.053 | 0.065 | 0.214 | 0.276 | −0.143 | −0.039 | 0.072 |
| (0.111, 0.125, 0.167) | −0.018 | 0.064 | 0.304 | 0.348 | 0.433 | −0.010 | 0.065 | 0.311 |
| (0.5, −0.125, 0.167) | −0.403 | −0.322 | −0.172 | −0.010 | 0.153 | −0.406 | −0.283 | −0.157 |
| (0.444, 0.125, 0.333) | −0.231 | −0.207 | −0.072 | −0.021 | 0.100 | −0.211 | −0.166 | −0.057 |
| (0.222, 0.25, 0.333) | −0.092 | 0.010 | 0.269 | 0.317 | 0.367 | −0.083 | 0.021 | 0.275 |
| (0.333, 0.25, 0.333) | −0.162 | −0.099 | 0.017 | 0.128 | 0.224 | −0.148 | −0.078 | 0.029 |
| (0, 0.125, 0.5) | 0.020 | 0.139 | 0.271 | 0.341 | 0.374 | 0.025 | 0.117 | 0.289 |
| (0.333, 0.375, 0.5) | −0.137 | −0.061 | 0.071 | 0.141 | 0.243 | −0.121 | −0.045 | 0.070 |
| (0.167, 0, 0) | −0.025 | 0.193 | 0.282 | 0.393 | 0.436 | −0.011 | 0.203 | 0.297 |
| (0.111, 0, 0.333) | −0.014 | 0.087 | 0.306 | 0.378 | 0.470 | −0.011 | 0.099 | 0.311 |
| (0, 0.25, 0.333) | 0.017 | 0.070 | 0.234 | 0.311 | 0.409 | 0.011 | 0.080 | 0.252 |
| (0.5, 0, 0.5) | −0.119 | −0.085 | 0.014 | 0.073 | 0.117 | −0.096 | −0.091 | 0.011 |
| (0, 0.375, 0.5) | 0.011 | 0.037 | 0.274 | 0.354 | 0.467 | 0.013 | 0.039 | 0.284 |
| (0.333, 0, 0.167) | −0.234 | −0.178 | 0.012 | 0.078 | 0.204 | −0.222 | −0.170 | 0.020 |
| (0.389, 0.25, 0.167) | −0.265 | −0.220 | −0.037 | 0.012 | 0.143 | −0.244 | −0.221 | −0.012 |
| (0.389, 0.5, 0.167) | −0.247 | −0.154 | −0.015 | 0.085 | 0.123 | −0.235 | −0.130 | 0.012 |
| (0.389, 0.375, 0.333) | −0.239 | −0.149 | −0.025 | 0.027 | 0.101 | −0.223 | −0.132 | −0.012 |
| (0.389, −0.125, 0.333) | −0.317 | −0.229 | −0.026 | 0.013 | 0.122 | −0.302 | −0.216 | −0.012 |
| (0.444, 0.25, 0) | −0.342 | −0.233 | −0.096 | −0.014 | 0.121 | −0.325 | −0.221 | −0.074 |
| (0.056, 0.375, 0) | −0.014 | 0.082 | 0.238 | 0.297 | 0.304 | −0.013 | 0.090 | 0.246 |
| (0.444, 0.375, 0) | −0.286 | −0.211 | −0.069 | 0.013 | 0.169 | −0.250 | −0.205 | −0.043 |
| (0, 0.5, 0) | 0.018 | 0.160 | 0.261 | 0.305 | 0.332 | 0.013 | 0.175 | 0.259 |
| (0.444, −0.375, 0.167) | −0.321 | −0.253 | −0.136 | −0.013 | 0.079 | −0.307 | −0.240 | −0.124 |
| (0, 0.5, 0.5) | 0.013 | 0.066 | 0.256 | 0.342 | 0.488 | 0.018 | 0.069 | 0.268 |
| (0.278, 0, 0) | −0.190 | −0.103 | 0.094 | 0.139 | 0.232 | −0.192 | −0.088 | 0.102 |
| (0.444, 0, 0.167) | −0.344 | −0.226 | −0.088 | −0.014 | 0.129 | −0.320 | −0.201 | −0.065 |
| (0.444, 0.375, 0.167) | −0.242 | −0.229 | −0.096 | −0.014 | 0.139 | −0.223 | −0.211 | −0.066 |
| (0.444, 0.5, 0.167) | −0.260 | −0.230 | −0.053 | −0.025 | 0.140 | −0.248 | −0.216 | −0.028 |
| (0.056, 0, 0.333) | 0.014 | 0.087 | 0.268 | 0.336 | 0.426 | 0.020 | 0.090 | 0.269 |
| (0.5, 0, 0.333) | −0.207 | −0.186 | −0.023 | 0.095 | 0.098 | −0.191 | −0.179 | −0.014 |
| (0, −0.125, 0.333) | 0.043 | 0.140 | 0.325 | 0.356 | 0.400 | 0.053 | 0.118 | 0.336 |
| (0.056, −0.125, 0.333) | 0.038 | 0.104 | 0.296 | 0.354 | 0.446 | 0.050 | 0.106 | 0.300 |
| (0.056, 0.125, 0.5) | 0.018 | 0.096 | 0.298 | 0.328 | 0.427 | 0.014 | 0.107 | 0.310 |
| (0.444, 0.5, 0.5) | −0.338 | −0.272 | −0.161 | −0.102 | 0.014 | −0.318 | −0.259 | −0.157 |
| (0.111, 0.25, 0) | −0.015 | 0.154 | 0.258 | 0.344 | 0.380 | −0.015 | 0.162 | 0.268 |

For the density VASP printed:

```
       N       E                     dE             d eps       ncg     rms          rms(c)
DAV:   1     0.129186362745E+05    0.12919E+05   -0.32967E+05 49576   0.227E+03
DAV:   2     0.127844876439E+03   -0.12791E+05   -0.12511E+05 52152   0.982E+02
DAV:   3    -0.170761541845E+04   -0.18355E+04   -0.17232E+04 64552   0.373E+02
DAV:   4    -0.191526740016E+04   -0.20765E+03   -0.18248E+03 72580   0.133E+02
DAV:   5    -0.194041684656E+04   -0.25149E+02   -0.23174E+02 82112   0.395E+01
DAV:   6    -0.194292504637E+04   -0.25082E+01   -0.23785E+01 90600   0.113E+01    0.428E+02
DAV:   7    -0.153266445578E+04    0.41026E+03   -0.13958E+02 69640   0.428E+01    0.297E+02
DAV:   8    -0.153910994895E+04   -0.64455E+01   -0.82219E+01 69612   0.560E+01    0.122E+02
DAV:   9    -0.154430334278E+04   -0.51934E+01   -0.40871E+01 74504   0.279E+01    0.638E+01
DAV:  10    -0.153621541761E+04    0.80879E+01   -0.17562E+01 68240   0.157E+01    0.341E+01
DAV:  11    -0.153653151613E+04   -0.31610E+00   -0.39107E+00 71768   0.797E+00    0.240E+01
DAV:  12    -0.153619113678E+04    0.34038E+00   -0.18052E+00 72136   0.634E+00    0.160E+01
DAV:  13    -0.153606796008E+04    0.12318E+00   -0.59015E-01 73312   0.351E+00    0.123E+01
DAV:  14    -0.153605516190E+04    0.12798E-01   -0.24146E-01 74360   0.246E+00    0.945E+00
DAV:  15    -0.153600440581E+04    0.50756E-01   -0.32905E-01 69328   0.321E+00    0.629E+00
DAV:  16    -0.153600630260E+04   -0.18968E-02   -0.10933E-01 80560   0.161E+00    0.446E+00
DAV:  17    -0.153600578065E+04    0.52195E-03   -0.24948E-02 77544   0.741E-01    0.217E+00
DAV:  18    -0.153600554497E+04    0.23568E-03   -0.97714E-03 73064   0.411E-01    0.605E-01
DAV:  19    -0.153600528930E+04    0.25567E-03   -0.28725E-03 67976   0.234E-01    0.535E-01
DAV:  20    -0.153600510403E+04    0.18527E-03   -0.10389E-03 55728   0.130E-01    0.414E-01
DAV:  21    -0.153600505904E+04    0.44989E-04   -0.36317E-04 34296   0.806E-02    0.228E-01
DAV:  22    -0.153600508655E+04   -0.27506E-04   -0.44478E-04 38136   0.879E-02    0.107E-01
DAV:  23    -0.153600508856E+04   -0.20172E-05   -0.13628E-04 27456   0.712E-02    0.905E-02
DAV:  24    -0.153600509519E+04   -0.66288E-05   -0.56911E-05 27040   0.389E-02
   1 F= -.15360051E+04 E0= -.15359484E+04  d E =-.113293E+00  mag=    14.1229
```

### The Fermi surface

Counting the electrons on the fine mesh at 300 K puts the Fermi level −4 meV from VASP's. The sheets are:

| Band | Share of the zone filled | States per eV and cell | Speed (10⁶ m/s) | Width (eV) |
| --- | --- | --- | --- | --- |
| 298↑ | 0.998 | 0.0754 | 0.11 | 0.56 |
| 299↑ | 0.969 | 0.881 | 0.13 | 0.59 |
| 300↑ | 0.793 | 2.93 | 0.12 | 0.66 |
| 301↑ | 0.527 | 2.26 | 0.14 | 0.59 |
| 302↑ | 0.365 | 1.27 | 0.19 | 0.53 |
| 303↑ | 0.259 | 1.42 | 0.18 | 0.61 |
| 304↑ | 0.146 | 1.79 | 0.16 | 0.60 |
| 305↑ | 0.007 | 0.242 | 0.12 | 0.49 |
| 284↓ | 0.998 | 0.0891 | 0.11 | 0.56 |
| 285↓ | 0.966 | 0.991 | 0.12 | 0.61 |
| 286↓ | 0.774 | 3.15 | 0.12 | 0.63 |
| 287↓ | 0.503 | 2.18 | 0.15 | 0.59 |
| 288↓ | 0.349 | 1.32 | 0.19 | 0.52 |
| 289↓ | 0.237 | 1.60 | 0.17 | 0.61 |
| 290↓ | 0.105 | 1.64 | 0.16 | 0.59 |
| 291↓ | 0.004 | 0.133 | 0.10 | 0.45 |

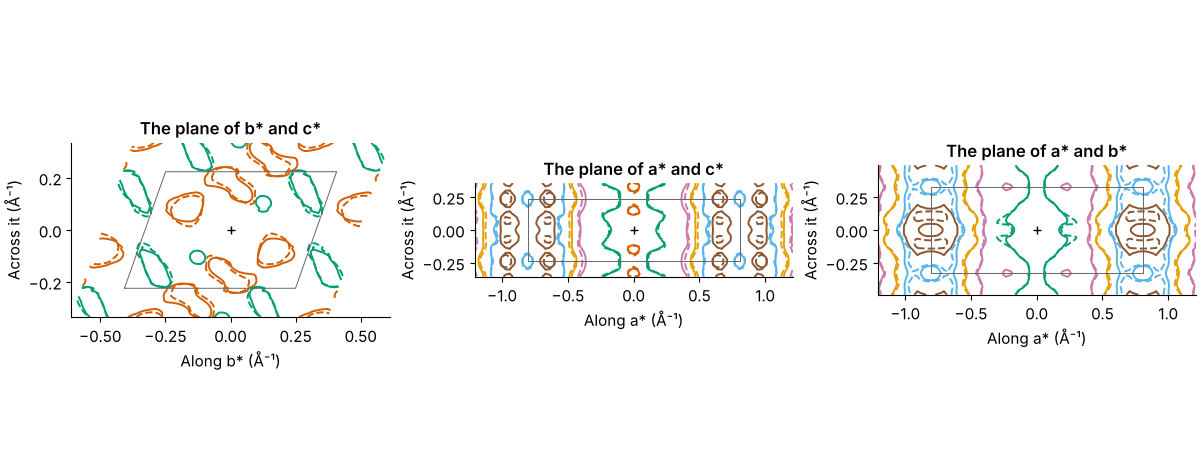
The Fermi surface of GdTc4Pt12 (F2), cut by three planes through Γ, which the cross marks. The grey outline is one cell of the reciprocal lattice, whose a*, b* and c* lie along the Cartesian directions (0.00, −1.00, 0.00), (−0.94, 0.00, −0.33) and (0.00, 0.00, −1.00). Colours tell neighbouring bands apart, and repeat. Dashed lines are those of spin ↓, the minority.

### Conduction

With one time τ between collisions, σ/τ = e² ∑ vv (−∂f/∂E) over a unit volume. At 300 K, in 10¹⁹ S/(m s), it is:

```
    3.267     0.000     0.565
    0.000     8.730     0.000
    0.565     0.000     3.415
```

Each principal value gives a plasma energy ħ√(σ/τε₀). With one free path λ instead, σ/λ is the same sum with each term over its speed. In 10¹⁴ S/m² it is:

```
    2.110     0.000     0.284
    0.000     5.001     0.000
    0.284     0.000     2.123
```

16 bands cross the Fermi level, with 0.65 states per eV and atom and a root mean square speed of 0.15×10⁶ m/s. The unscreened plasma energies along the principal axes are 1.2, 1.4 and 2.1 eV. The product of the resistivity and the free path is 32×10⁻¹⁶ Ω m², the inverse of the mean σ/λ, which is for grains side by side.

| T (K) | Fermi level (meV) | States per eV and atom | σ/τ (S/(m s)) | σ/τ on the coarser mesh | S (μV/K) | S on the coarser mesh |
| --- | --- | --- | --- | --- | --- | --- |
| 300 | −4 | 0.647 | 5.14×10¹⁹ | 3.45×10¹⁹ | −4.0 | −4.2 |
| 600 | 0 | 0.657 | 5.22×10¹⁹ | 3.53×10¹⁹ | −1.6 | −3.0 |
| 900 | +3 | 0.673 | 5.20×10¹⁹ | 3.53×10¹⁹ | +2.3 | +1.5 |

### Limits

With the bands that adjoin them, those at the Fermi level span at least 2.2 eV. A large cell folds its bands, so one band's width doesn't show that the electrons are localised. Two bands touch within 0.1 eV of the Fermi level. The Fourier series rounds that crossing, which tends to make the density of states too high and the speeds too low. Spin–orbit coupling is left out, though it's strong in the open f shell of Gd. So the moments are of spin alone, and wherever f states carry the current these values may be off by far more than their error bars. That shell's filling is the one in which the run settled, and wasn't compared with others. A mesh twice as coarse, on the same density, changes the mean σ/τ by 33%, and a Fourier series smooths the places where bands cross. Spin–orbit coupling is left out. The time between collisions wasn't calculated, since that needs the coupling to phonons, so no resistivity is predicted. One time for all carriers often gives a metal's Seebeck coefficient the wrong sign.
